# Simulated properties of Rb9Ca5Sn4H27, polymorph S7

The nominal charges in Rb9Ca5Sn4H27 are Rb +1, Ca +2, Sn +2 and H -1. A structure search gave the polymorphs and their orderings their names. “The learned potential” is the interatomic potential of that search. These logs supplement a report on the compound, whose other calculations supply the inputs that aren't derived here.

S7, an ordered state, as relaxed in r²SCAN+rVV10 with no U, in fractional coordinates:
P1; a 5.911, b 9.254, c 17.808, α 77.7, β 89.9, γ 71.5
Rb 0.380 0.327 0.515
Rb 0.261 0.624 0.037
Rb 0.965 0.234 0.076
Rb 0.556 0.042 0.188
Rb 0.777 0.603 0.179
Rb 0.768 0.613 0.865
Rb 0.018 0.110 0.826
Rb 0.042 0.020 0.532
Rb 0.763 0.617 0.610
Ca 0.637 0.909 0.411
Ca 0.997 0.181 0.300
Ca 0.388 0.376 0.289
Ca 0.153 0.754 0.331
Ca 0.754 0.519 0.405
Sn 0.420 0.278 0.939
Sn 0.600 0.935 0.000
Sn 0.373 0.428 0.735
Sn 0.176 0.763 0.730
H 0.246 0.174 0.664
H 0.716 0.291 0.928
H 0.564 0.976 0.524
H 0.846 0.889 0.941
H 0.466 0.785 0.716
H 0.613 0.967 0.774
H 0.082 0.402 0.741
H 0.445 0.293 0.041
H 0.797 0.552 0.029
H 0.385 0.120 0.337
H 0.171 0.310 0.203
H 0.413 0.884 0.938
H 0.714 0.272 0.381
H 0.294 0.088 0.665
H 0.025 0.413 0.330
H 0.686 0.303 0.213
H 0.257 0.634 0.222
H 0.865 0.361 0.523
H 0.591 0.982 0.814
H 0.398 0.521 0.371
H 0.742 0.766 0.312
H 0.318 0.490 0.630
H 0.099 0.983 0.234
H 0.447 0.734 0.429
H 0.949 0.673 0.446
H 0.968 0.964 0.380
H 0.213 0.750 0.832
Rb has 6 to 10 H at 2.72–3.50 Å (uncounted ones from 3.38); Ca has 6 or 7 H at 2.16–2.50 Å; Sn has 2 H at 1.79–1.85 Å; H–H contacts of 0.75 Å.
By those neighbours, the Rb polyhedra share corners, edges and faces with one another and form sheets; the Ca polyhedra share corners, edges and faces with one another and form sheets; no two Sn share an anion. All the bonds between cations and anions together form a three-dimensional network.

A calculation below may use another cell or other axes, or relax the structure again.

## Thermal expansion and heat capacity of polymorph S7

The phonons here are calculated in the learned interatomic potential that was used for the structure search.

A harmonic crystal doesn't expand. A real one does because its frequencies change with strain, so that straining it can lower the phonons' free energy at the cost of some elastic energy. Two routes are taken. The first expands to first order about the static structure, which gives every direction. The second finds the least of the free energy over several volumes, which also gives the bulk modulus against temperature, but it keeps the static shape of the cell at each volume. Neither includes the change of frequency that the phonons' own amplitudes bring.

### Polymorph S7

The structure (P1, 45 atoms) was taken from DFT and relaxed again in the learned potential, since phonons need a structure at rest in the forces that are used. Its volume went from 20.003 to 19.828 Å³ per atom, a change of −0.9%, and the furthest that an atom moved within the cell was 0.049 Å. The conventional cell is then a = 5.901, b = 9.233 and c = 17.734 Å, with α = 77.6°, β = 89.9° and γ = 71.4°.

The force constants come from moving each of the 45 atoms of the primitive cell by ±0.02 Å along three axes, in a supercell of 360 atoms whose shortest repeat is 21.1 Å. On a mesh of 12×8×4 wave vectors, which avoids Γ, the frequencies reach 128.77 THz and average 16.24 THz. The lowest is 0.16 THz, so none is imaginary.

The mesh's modes are spread as follows, per atom of the crystal. Each mode is divided among the elements by their shares of its kinetic energy.

| Frequency (THz) | All | H | Ca | Rb | Sn |
| --- | --- | --- | --- | --- | --- |
| 0.00 to 4.29 | 0.9887 | 0.0476 | 0.1244 | 0.5926 | 0.2241 |
| 4.29 to 8.59 | 0.3669 | 0.1275 | 0.1943 | 0.0063 | 0.0388 |
| 8.59 to 12.88 | 0.1736 | 0.1693 | 0.0033 | 0.0004 | 0.0006 |
| 12.88 to 17.17 | 0.3051 | 0.3008 | 0.0035 | 0.0003 | 0.0004 |
| 17.17 to 21.46 | 0.2602 | 0.2568 | 0.0022 | 0.0003 | 0.0009 |
| 21.46 to 25.76 | 0.2970 | 0.2942 | 0.0022 | 0.0001 | 0.0005 |
| 25.76 to 30.05 | 0.2045 | 0.2026 | 0.0019 | 0.0000 | 0.0000 |
| 30.05 to 34.34 | 0.0740 | 0.0732 | 0.0008 | 0.0000 | 0.0000 |
| 34.34 to 38.64 | 0.0856 | 0.0850 | 0.0006 | 0.0000 | 0.0000 |
| 38.64 to 42.93 | 0.0222 | 0.0221 | 0.0001 | 0.0000 | 0.0000 |
| 42.93 to 47.22 | 0.0898 | 0.0892 | 0.0000 | 0.0000 | 0.0006 |
| 47.22 to 51.51 | 0.0880 | 0.0873 | 0.0000 | 0.0000 | 0.0007 |
| 124.49 to 128.79 | 0.0444 | 0.0444 | 0.0000 | 0.0000 | 0.0000 |

#### Heat capacity and entropy

With x = hν/kT, a mode adds k·x²eˣ/(eˣ − 1)² to the heat capacity, k[x/(eˣ − 1) − ln(1 − e⁻ˣ)] to the entropy, and hν/2 + kT ln(1 − e⁻ˣ) to the free energy. These are averaged over the mesh, and given per atom. The mean square frequency is 626.27 THz², which corresponds to a Debye temperature of (h/k)·√(5⟨ν²⟩/3) = 1551 K.

| T (K) | Free energy (meV) | Energy (meV) | Entropy (k) | Cv (k) | Cv (J/(g K)) |
| --- | --- | --- | --- | --- | --- |
| 0 | 100.73 | 100.73 | 0.0000 | 0.0000 | 0.0000 |
| 30 | 100.50 | 101.23 | 0.2834 | 0.4920 | 0.1251 |
| 40 | 100.18 | 101.72 | 0.4479 | 0.6517 | 0.1657 |
| 50 | 99.73 | 102.34 | 0.6071 | 0.7743 | 0.1969 |
| 75 | 98.02 | 104.26 | 0.9649 | 0.9894 | 0.2515 |
| 100 | 95.60 | 106.56 | 1.2713 | 1.1414 | 0.2902 |
| 125 | 92.57 | 109.16 | 1.5399 | 1.2684 | 0.3225 |
| 150 | 88.99 | 112.02 | 1.7816 | 1.3846 | 0.3520 |
| 200 | 80.37 | 118.45 | 2.2097 | 1.5982 | 0.4063 |
| 250 | 70.02 | 125.76 | 2.5872 | 1.7878 | 0.4545 |
| 300 | 58.13 | 133.82 | 2.9280 | 1.9515 | 0.4961 |
| 350 | 44.83 | 142.54 | 3.2395 | 2.0903 | 0.5314 |
| 400 | 30.25 | 151.80 | 3.5265 | 2.2072 | 0.5611 |
| 450 | 14.47 | 161.53 | 3.7923 | 2.3052 | 0.5861 |
| 500 | −2.41 | 171.64 | 4.0396 | 2.3875 | 0.6070 |
| 600 | −39.19 | 192.80 | 4.4868 | 2.5153 | 0.6395 |
| 700 | −79.59 | 214.89 | 4.8818 | 2.6076 | 0.6629 |
| 800 | −123.20 | 237.67 | 5.2347 | 2.6756 | 0.6803 |
| 900 | −169.71 | 260.96 | 5.5530 | 2.7271 | 0.6933 |
| 1000 | −218.82 | 284.64 | 5.8424 | 2.7670 | 0.7035 |

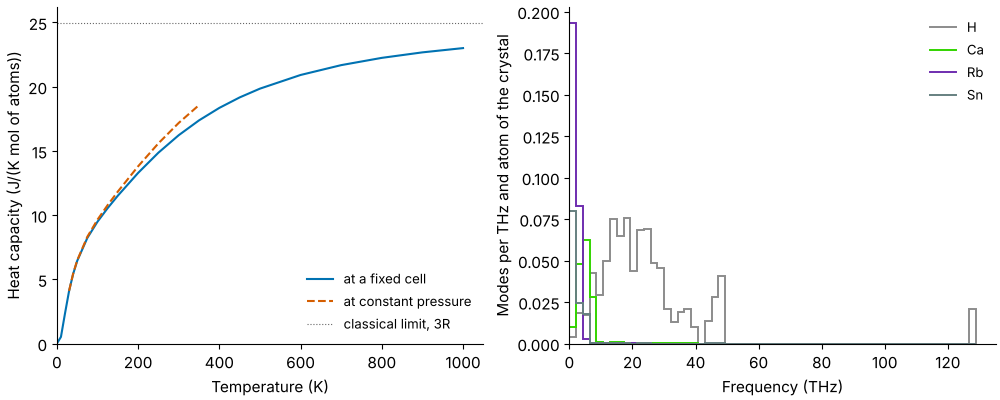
The lattice's heat capacity in S7 (left), and the density of the phonons from which it comes, divided among the elements by their shares of each mode's kinetic energy (right). The curve at constant pressure ends before the strain from warming passes 1.7% in the mean or 3% in one direction.

#### Stiffness

The cell was strained by ±0.6% in each of the six Voigt directions, with shears as engineering strains, and its atoms were relaxed each time. x, y and z are the Cartesian axes in which the conventional cell's unit vectors are a = (1.000, 0.000, 0.000), b = (0.319, 0.948, 0.000), c = (0.002, 0.226, 0.974). Stresses are in GPa, and positive in tension.

| Strain | xx | yy | zz | yz | xz | xy | Energy (meV/atom) | Largest shift (Å) |
| --- | --- | --- | --- | --- | --- | --- | --- | --- |
| +xx | 0.166 | 0.045 | 0.046 | −0.003 | −0.003 | −0.001 | 0.061 | 0.026 |
| −xx | −0.168 | −0.049 | −0.051 | 0.001 | 0.002 | 0.002 | 0.062 | 0.018 |
| +yy | 0.045 | 0.196 | 0.037 | 0.001 | −0.008 | −0.010 | 0.073 | 0.036 |
| −yy | −0.049 | −0.206 | −0.040 | −0.004 | 0.009 | 0.012 | 0.075 | 0.031 |
| +zz | 0.046 | 0.038 | 0.125 | −0.002 | −0.005 | −0.001 | 0.046 | 0.087 |
| −zz | −0.051 | −0.039 | −0.131 | 0.001 | 0.005 | 0.000 | 0.049 | 0.082 |
| +yz | −0.003 | 0.001 | −0.003 | 0.039 | 0.001 | 0.000 | 0.014 | 0.027 |
| −yz | 0.001 | −0.003 | 0.000 | −0.040 | −0.002 | 0.001 | 0.015 | 0.015 |
| +xz | −0.003 | −0.008 | −0.006 | 0.000 | 0.031 | −0.002 | 0.011 | 0.058 |
| −xz | 0.002 | 0.008 | 0.004 | −0.003 | −0.033 | 0.002 | 0.012 | 0.045 |
| +xy | −0.003 | −0.013 | −0.002 | −0.001 | −0.002 | 0.058 | 0.021 | 0.016 |
| −xy | 0.000 | 0.011 | 0.001 | 0.000 | 0.003 | −0.057 | 0.020 | 0.022 |

Each column of the stiffness is the difference between two such stresses over 0.012. So C₁₁ = (0.166 − (−0.168))/0.012 = 27.8 GPa. Making the matrix symmetric and giving it the relaxed structure's symmetry changes no entry by more than 0.1 GPa.

| C (GPa) | xx | yy | zz | yz | xz | xy |
| --- | --- | --- | --- | --- | --- | --- |
| xx | 27.8 | 7.8 | 8.0 | −0.3 | −0.4 | −0.3 |
| yy | 7.8 | 33.5 | 6.4 | 0.3 | −1.4 | −2.0 |
| zz | 8.0 | 6.4 | 21.3 | −0.2 | −0.8 | −0.2 |
| yz | −0.3 | 0.3 | −0.2 | 6.7 | 0.3 | −0.1 |
| xz | −0.4 | −1.4 | −0.8 | 0.3 | 5.3 | −0.4 |
| xy | −0.3 | −2.0 | −0.2 | −0.1 | −0.4 | 9.6 |

Its least eigenvalue is 5.1 GPa, so it resists every strain. Its inverse is the compliance S, and one over the sum of S's upper left nine entries is the static bulk modulus under even pressure, 13.5 GPa.

#### Grüneisen parameters

The force constants were calculated again in each of the twelve strained cells. A mode with eigenvector e and angular frequency ω then has γᵢ = −⟨e|∂D/∂εᵢ|e⟩/(2ω²) = −∂ln ω/∂εᵢ, where D is the dynamical matrix, and its volume parameter is the mean of γ along x, y and z. The optical modes at Γ are these. Modes within 0.005 THz share their mean. No separate long-range electric term is added to the phonons, so the splitting of longitudinal from transverse optical modes is missing at Γ and rough near it.

| Mode | THz | Mostly | γ xx | γ yy | γ zz | γ volume |
| --- | --- | --- | --- | --- | --- | --- |
| 4 | 0.76 | Rb 47% | 2.53 | −3.27 | −1.27 | −0.67 |
| 5 | 0.83 | Rb 44% | 2.17 | 2.59 | 6.47 | 3.74 |
| 6 | 0.86 | Rb 65% | 1.45 | 2.41 | 1.69 | 1.85 |
| 7 | 0.89 | Rb 48% | 2.70 | 0.51 | 1.40 | 1.54 |
| 8 | 0.99 | Sn 65% | 4.58 | −0.29 | 2.72 | 2.34 |
| 9 | 1.06 | Rb 87% | 1.19 | 3.96 | 2.89 | 2.68 |
| 10 | 1.15 | Rb 54% | 3.84 | 1.42 | 1.11 | 2.13 |
| 11 | 1.21 | Rb 61% | 1.93 | 1.96 | 2.79 | 2.23 |
| 12 | 1.28 | Rb 53% | 1.72 | 1.52 | 1.23 | 1.49 |
| 13 | 1.39 | Rb 63% | 1.43 | 1.13 | 1.98 | 1.51 |
| 14 | 1.47 | Rb 64% | 2.22 | 2.04 | 3.40 | 2.55 |
| 15 | 1.49 | Rb 72% | 2.19 | 0.99 | 3.03 | 2.07 |
| 16 | 1.52 | Rb 70% | 3.02 | 1.85 | 1.94 | 2.27 |
| 17 | 1.55 | Rb 78% | 2.02 | 3.06 | 1.28 | 2.12 |
| 18 | 1.63 | Rb 79% | 1.81 | 1.18 | 1.42 | 1.47 |
| 19 | 1.68 | Rb 67% | 1.50 | 1.88 | 1.98 | 1.79 |
| 20 | 1.70 | Rb 87% | 1.58 | 1.23 | 2.95 | 1.92 |
| 21 | 1.77 | Rb 76% | 2.79 | 1.69 | 2.66 | 2.38 |
| 22 | 1.81 | Rb 71% | 1.87 | 2.29 | 1.45 | 1.87 |
| 23 | 1.93 | Rb 75% | 1.98 | 0.95 | 1.91 | 1.62 |
| 24 | 1.97 | Rb 65% | 1.70 | 1.16 | 1.84 | 1.57 |
| 25 | 1.99 | Rb 76% | 3.30 | 1.83 | 4.72 | 3.28 |
| 26 | 2.02 | Rb 79% | 1.73 | 1.18 | 1.90 | 1.61 |
| 27 | 2.06 | Rb 85% | 2.35 | 2.61 | 1.90 | 2.29 |
| 28 | 2.14 | Rb 81% | 1.62 | 0.59 | 1.60 | 1.27 |
| 29 | 2.16 | Rb 73% | 2.12 | 1.23 | 1.91 | 1.75 |
| 30 | 2.21 | Rb 84% | 1.50 | 0.47 | 0.65 | 0.88 |
| 31 | 2.27 | Rb 79% | 1.21 | 1.99 | 1.17 | 1.46 |
| 32 | 2.28 | Rb 60% | 1.66 | 0.98 | 1.77 | 1.47 |
| 33 | 2.42 | Rb 64% | 1.47 | 0.52 | 2.23 | 1.41 |
| 34 | 2.47 | Rb 74% | 1.33 | 0.62 | 1.37 | 1.11 |
| 35 | 2.56 | Rb 78% | 1.45 | 1.24 | 1.81 | 1.50 |
| 36 | 2.62 | Rb 71% | 2.45 | 0.40 | 1.24 | 1.36 |
| 37 | 2.68 | Rb 51% | 1.33 | 0.44 | 1.06 | 0.94 |
| 38 | 2.76 | Rb 66% | 1.71 | 1.44 | 1.56 | 1.57 |
| 39 | 2.89 | H 82% | 1.51 | 1.05 | 11.45 | 4.67 |
| 40 | 2.95 | Rb 64% | 1.21 | 1.33 | 2.01 | 1.52 |
| 41 | 3.48 | Ca 51% | 1.37 | 1.04 | 1.43 | 1.28 |
| 42 | 3.67 | Ca 87% | 0.52 | −0.68 | 0.32 | 0.05 |
| 43 | 4.12 | Ca 84% | 2.48 | −0.21 | 4.41 | 2.23 |
| 44 | 4.13 | H 78% | 2.48 | −0.21 | 4.41 | 2.23 |
| 45 | 4.32 | Ca 90% | 0.21 | 0.49 | 0.55 | 0.42 |
| 46 | 4.35 | Sn 85% | 0.65 | 0.70 | 1.28 | 0.88 |
| 47 | 4.47 | Ca 91% | 0.54 | 0.79 | 0.53 | 0.62 |
| 48 | 4.62 | Sn 91% | 0.40 | 1.21 | 1.07 | 0.89 |
| 49 | 4.69 | Ca 92% | 0.52 | −0.40 | 0.29 | 0.14 |
| 50 | 4.96 | Ca 91% | 0.86 | 0.60 | 0.33 | 0.60 |
| 51 | 5.24 | H 89% | 0.89 | −0.20 | 1.92 | 0.87 |
| 52 | 5.42 | Ca 92% | 0.79 | 0.72 | 0.13 | 0.55 |
| 53 | 6.19 | Ca 94% | 0.87 | 0.77 | 0.40 | 0.68 |
| 54 | 6.40 | Ca 98% | 0.97 | 0.78 | 0.14 | 0.63 |
| 55 | 6.63 | Ca 97% | 0.42 | 1.30 | 0.19 | 0.64 |
| 56 | 6.85 | H 99% | 0.98 | 2.19 | 1.19 | 1.45 |
| 57 | 7.09 | H 77% | 0.40 | 3.14 | −1.30 | 0.75 |
| 58 | 7.14 | Ca 69% | 0.62 | 2.07 | −0.16 | 0.84 |
| 59 | 7.87 | Ca 96% | 1.00 | 0.56 | 0.24 | 0.60 |
| 60 | 8.04 | H 99% | 1.14 | 0.62 | 0.09 | 0.62 |
| 61 | 8.28 | H 99% | 1.22 | 2.77 | 0.35 | 1.45 |
| 62 | 8.60 | H 99% | 2.10 | −1.78 | 0.57 | 0.30 |
| 63 | 9.09 | H 98% | 2.36 | 1.36 | 3.22 | 2.31 |
| 64 | 10.03 | H 90% | 2.50 | 1.88 | 0.48 | 1.62 |
| 65 | 11.02 | H 100% | −0.11 | 0.95 | 2.04 | 0.96 |
| 66 | 11.77 | H 100% | 5.68 | −0.02 | 0.03 | 1.90 |
| 67 | 12.01 | H 95% | 2.89 | 0.16 | 1.11 | 1.38 |
| 68 | 12.41 | H 100% | 0.16 | 0.44 | −0.77 | −0.06 |
| 69 | 12.73 | H 100% | 2.84 | 0.18 | 0.81 | 1.28 |
| 70 | 12.92 | H 99% | 1.06 | 1.80 | 0.75 | 1.21 |
| 71 | 13.25 | H 98% | 1.68 | 0.36 | 0.43 | 0.82 |
| 72 | 13.28 | H 99% | 1.77 | 0.61 | 0.40 | 0.93 |
| 73 | 13.53 | H 98% | 1.53 | 1.46 | 1.40 | 1.46 |
| 74 | 13.64 | H 100% | 1.03 | 0.91 | 0.96 | 0.97 |
| 75 | 13.68 | H 99% | 1.26 | 0.47 | 0.74 | 0.82 |
| 76 | 14.51 | H 99% | 3.30 | 0.64 | 0.49 | 1.47 |
| 77 | 14.93 | H 98% | 2.82 | 0.40 | 0.17 | 1.13 |
| 78 | 15.55 | H 98% | 1.34 | 1.09 | 0.96 | 1.13 |
| 79 | 15.69 | H 99% | 0.70 | 1.16 | 0.60 | 0.82 |
| 80 | 15.85 | H 99% | 1.29 | 0.74 | 0.90 | 0.97 |
| 81 | 16.03 | H 100% | 1.04 | −0.32 | 2.60 | 1.11 |
| 82 | 16.73 | H 98% | 1.74 | 0.69 | 0.00 | 0.81 |
| 83 | 16.93 | H 98% | 1.63 | 0.72 | 0.41 | 0.92 |
| 84 | 17.30 | H 99% | 0.50 | 0.65 | 0.67 | 0.60 |
| 85 | 17.41 | H 97% | 1.18 | 1.06 | 0.43 | 0.89 |
| 86 | 17.54 | H 99% | 0.69 | 0.89 | 0.63 | 0.74 |
| 87 | 18.05 | H 99% | 0.38 | 0.50 | 0.81 | 0.56 |
| 88 | 18.11 | H 99% | 0.42 | 1.11 | 0.36 | 0.63 |
| 89 | 19.05 | H 99% | 0.38 | 1.02 | 0.40 | 0.60 |
| 90 | 19.08 | H 99% | 0.24 | 0.99 | 0.40 | 0.54 |
| 91 | 19.40 | H 98% | 0.68 | 1.41 | 0.43 | 0.84 |
| 92 | 19.85 | H 99% | 0.06 | 0.80 | 0.60 | 0.49 |
| 93 | 20.50 | H 99% | 0.14 | 0.58 | 1.10 | 0.61 |
| 94 | 21.06 | H 98% | 0.57 | 0.78 | 0.60 | 0.65 |
| 95 | 21.54 | H 98% | 0.56 | 0.39 | 0.40 | 0.45 |
| 96 | 22.22 | H 99% | 0.61 | 0.68 | 0.42 | 0.57 |
| 97 | 22.78 | H 99% | 0.23 | 0.31 | 0.29 | 0.27 |
| 98 | 22.87 | H 99% | 0.40 | 0.10 | 0.37 | 0.29 |
| 99 | 23.07 | H 99% | 0.56 | 0.66 | 0.17 | 0.46 |
| 100 | 23.19 | H 99% | 0.40 | 0.50 | 0.34 | 0.41 |
| 101 | 23.40 | H 99% | 0.32 | −0.06 | 0.10 | 0.12 |
| 102 | 23.60 | H 99% | 0.43 | 0.75 | 0.32 | 0.50 |
| 103 | 23.93 | H 100% | 0.70 | 0.64 | 0.34 | 0.56 |
| 104 | 24.16 | H 99% | 0.39 | 0.44 | 0.38 | 0.40 |
| 105 | 24.33 | H 99% | 0.45 | 0.32 | 0.39 | 0.39 |
| 106 | 24.56 | H 99% | 0.44 | 0.51 | 0.25 | 0.40 |
| 107 | 25.08 | H 99% | 0.31 | 1.11 | 0.25 | 0.56 |
| 108 | 25.48 | H 99% | 0.48 | 0.73 | 0.25 | 0.49 |
| 109 | 25.73 | H 99% | 0.59 | 0.71 | 0.24 | 0.52 |
| 110 | 26.43 | H 98% | 0.76 | 0.67 | 0.39 | 0.61 |
| 111 | 26.89 | H 99% | 0.61 | 0.46 | 0.48 | 0.52 |
| 112 | 27.23 | H 100% | 0.25 | 0.48 | 0.57 | 0.43 |
| 113 | 27.70 | H 99% | 0.37 | 0.75 | 0.50 | 0.54 |
| 114 | 28.20 | H 99% | 0.45 | 1.12 | 0.20 | 0.59 |
| 115 | 28.85 | H 99% | 0.51 | 0.82 | 0.31 | 0.55 |
| 116 | 29.41 | H 99% | 0.54 | 0.47 | 0.32 | 0.44 |
| 117 | 30.09 | H 99% | 0.42 | 0.41 | 0.27 | 0.37 |
| 118 | 30.98 | H 99% | 0.42 | 1.16 | 0.24 | 0.61 |
| 119 | 31.94 | H 99% | 0.58 | 0.59 | 0.28 | 0.48 |
| 120 | 33.02 | H 99% | 0.61 | 0.31 | 0.29 | 0.40 |
| 121 | 34.33 | H 99% | 0.41 | 0.87 | 0.39 | 0.55 |
| 122 | 35.27 | H 99% | 0.32 | 0.50 | 0.32 | 0.38 |
| 123 | 37.30 | H 99% | 0.52 | 1.00 | 0.41 | 0.64 |
| 124 | 37.50 | H 99% | 0.15 | 1.18 | 0.20 | 0.51 |
| 125 | 39.14 | H 99% | 0.67 | 0.52 | 0.39 | 0.53 |
| 126 | 43.90 | H 99% | 0.07 | 0.10 | 0.30 | 0.16 |
| 127 | 45.37 | H 99% | 0.05 | 0.10 | 0.26 | 0.14 |
| 128 | 45.98 | H 99% | 0.34 | 0.29 | 0.33 | 0.32 |
| 129 | 46.81 | H 99% | 0.16 | 0.23 | 0.27 | 0.22 |
| 130 | 47.20 | H 99% | 0.29 | 0.18 | 0.25 | 0.24 |
| 131 | 47.71 | H 99% | 0.14 | 0.01 | 0.40 | 0.19 |
| 132 | 48.02 | H 99% | 0.28 | 0.25 | 0.36 | 0.30 |
| 133 | 48.85 | H 99% | 0.31 | 0.17 | 0.28 | 0.25 |
| 134 | 128.72 | H 100% | 0.03 | 0.12 | 0.13 | 0.10 |
| 135 | 128.77 | H 100% | −0.01 | 0.02 | −0.01 | 0.00 |

Over the whole mesh, with the branches numbered by frequency at each wave vector:

| Branch | Range (THz) | Mean γ | Its standard deviation | Heat capacity at 300 K (k) | Mostly |
| --- | --- | --- | --- | --- | --- |
| 1 | 0.16 to 0.74 | 0.97 | 1.59 | 0.999 | Rb 63% |
| 2 | 0.20 to 0.93 | 0.76 | 1.39 | 0.999 | Rb 62% |
| 3 | 0.28 to 1.01 | 1.48 | 0.79 | 0.999 | Rb 50% |
| 4 | 0.59 to 1.04 | 1.54 | 0.60 | 0.998 | Rb 50% |
| 5 | 0.65 to 1.11 | 1.58 | 0.52 | 0.998 | Rb 51% |
| 6 | 0.87 to 1.16 | 1.57 | 0.58 | 0.998 | Rb 53% |
| 7 | 0.92 to 1.20 | 1.62 | 0.44 | 0.998 | Rb 53% |
| 8 | 0.99 to 1.26 | 1.66 | 0.53 | 0.997 | Rb 51% |
| 9 | 1.05 to 1.30 | 1.71 | 0.44 | 0.997 | Rb 54% |
| 10 | 1.12 to 1.33 | 1.79 | 0.47 | 0.997 | Rb 58% |
| 11 | 1.18 to 1.38 | 1.64 | 0.38 | 0.996 | Rb 60% |
| 12 | 1.22 to 1.45 | 1.54 | 0.36 | 0.996 | Rb 67% |
| 13 | 1.33 to 1.50 | 1.77 | 0.35 | 0.996 | Rb 67% |
| 14 | 1.39 to 1.56 | 1.88 | 0.38 | 0.995 | Rb 73% |
| 15 | 1.46 to 1.60 | 1.79 | 0.35 | 0.995 | Rb 75% |
| 16 | 1.52 to 1.65 | 1.79 | 0.25 | 0.995 | Rb 77% |
| 17 | 1.55 to 1.68 | 1.82 | 0.24 | 0.994 | Rb 76% |
| 18 | 1.60 to 1.72 | 1.84 | 0.30 | 0.994 | Rb 77% |
| 19 | 1.65 to 1.75 | 1.76 | 0.28 | 0.994 | Rb 75% |
| 20 | 1.70 to 1.81 | 1.91 | 0.32 | 0.993 | Rb 75% |
| 21 | 1.76 to 1.87 | 1.96 | 0.33 | 0.993 | Rb 76% |
| 22 | 1.80 to 1.90 | 1.93 | 0.35 | 0.993 | Rb 79% |
| 23 | 1.86 to 1.96 | 1.79 | 0.27 | 0.992 | Rb 78% |
| 24 | 1.91 to 2.00 | 1.94 | 0.27 | 0.992 | Rb 77% |
| 25 | 1.94 to 2.04 | 1.89 | 0.46 | 0.992 | Rb 77% |
| 26 | 1.98 to 2.10 | 1.79 | 0.37 | 0.991 | Rb 79% |
| 27 | 2.03 to 2.13 | 1.65 | 0.26 | 0.991 | Rb 76% |
| 28 | 2.09 to 2.19 | 1.44 | 0.30 | 0.990 | Rb 74% |
| 29 | 2.11 to 2.22 | 1.54 | 0.27 | 0.990 | Rb 74% |
| 30 | 2.16 to 2.26 | 1.40 | 0.22 | 0.990 | Rb 74% |
| 31 | 2.22 to 2.30 | 1.55 | 0.18 | 0.989 | Rb 70% |
| 32 | 2.26 to 2.37 | 1.42 | 0.18 | 0.989 | Rb 67% |
| 33 | 2.33 to 2.43 | 1.24 | 0.17 | 0.988 | Rb 67% |
| 34 | 2.42 to 2.51 | 1.24 | 0.24 | 0.987 | Rb 72% |
| 35 | 2.50 to 2.68 | 1.00 | 0.25 | 0.986 | Rb 78% |
| 36 | 2.55 to 2.75 | 1.00 | 0.24 | 0.985 | Rb 63% |
| 37 | 2.68 to 2.83 | 1.05 | 0.37 | 0.984 | Rb 57% |
| 38 | 2.75 to 2.96 | 2.15 | 1.25 | 0.983 | Rb 40% |
| 39 | 2.88 to 3.04 | 3.50 | 1.03 | 0.982 | H 54% |
| 40 | 2.93 to 3.23 | 1.31 | 0.55 | 0.980 | Rb 41% |
| 41 | 3.32 to 3.49 | 0.91 | 0.23 | 0.976 | Ca 67% |
| 42 | 3.47 to 3.86 | 0.45 | 0.26 | 0.972 | Ca 83% |
| 43 | 3.71 to 4.24 | 0.35 | 0.17 | 0.967 | Ca 85% |
| 44 | 4.12 to 4.29 | 2.45 | 1.52 | 0.963 | H 42% |
| 45 | 4.18 to 4.38 | 1.47 | 1.05 | 0.962 | Ca 51% |
| 46 | 4.35 to 4.43 | 1.78 | 0.70 | 0.960 | Sn 63% |
| 47 | 4.42 to 4.59 | 0.65 | 0.36 | 0.958 | Ca 84% |
| 48 | 4.51 to 4.64 | 0.98 | 0.32 | 0.956 | Sn 76% |
| 49 | 4.60 to 4.91 | 0.49 | 0.25 | 0.953 | Ca 82% |
| 50 | 4.80 to 5.12 | 0.57 | 0.17 | 0.949 | Ca 77% |
| 51 | 5.01 to 5.23 | 0.69 | 0.14 | 0.945 | Ca 53% |
| 52 | 5.18 to 5.46 | 0.74 | 0.11 | 0.942 | Ca 58% |
| 53 | 5.38 to 6.18 | 0.57 | 0.10 | 0.934 | Ca 94% |
| 54 | 5.89 to 6.43 | 0.53 | 0.13 | 0.921 | Ca 95% |
| 55 | 6.27 to 6.75 | 0.62 | 0.04 | 0.914 | Ca 95% |
| 56 | 6.84 to 7.02 | 0.60 | 0.45 | 0.903 | H 99% |
| 57 | 7.10 to 7.50 | 0.73 | 0.18 | 0.895 | Ca 52% |
| 58 | 7.16 to 7.69 | 0.94 | 0.16 | 0.887 | H 50% |
| 59 | 7.52 to 7.89 | 0.74 | 0.14 | 0.882 | Ca 88% |
| 60 | 7.99 to 8.25 | 1.23 | 0.30 | 0.871 | H 99% |
| 61 | 8.26 to 8.38 | 1.01 | 0.23 | 0.865 | H 99% |
| 62 | 8.61 to 8.74 | 0.56 | 0.18 | 0.854 | H 99% |
| 63 | 9.04 to 9.14 | 2.23 | 0.05 | 0.841 | H 98% |
| 64 | 10.04 to 10.78 | 1.58 | 0.03 | 0.800 | H 90% |
| 65 | 10.99 to 11.10 | 1.20 | 0.10 | 0.776 | H 100% |
| 66 | 11.69 to 12.46 | 1.22 | 0.68 | 0.735 | H 98% |
| 67 | 12.03 to 12.56 | 0.80 | 0.68 | 0.729 | H 97% |
| 68 | 12.41 to 12.82 | 0.50 | 0.76 | 0.722 | H 99% |
| 69 | 12.73 to 12.93 | 1.15 | 0.10 | 0.712 | H 99% |
| 70 | 12.91 to 13.10 | 1.11 | 0.08 | 0.706 | H 99% |
| 71 | 13.07 to 13.35 | 1.09 | 0.10 | 0.698 | H 99% |
| 72 | 13.19 to 13.51 | 1.02 | 0.22 | 0.693 | H 99% |
| 73 | 13.39 to 13.85 | 1.15 | 0.15 | 0.684 | H 98% |
| 74 | 13.58 to 14.12 | 1.03 | 0.22 | 0.674 | H 99% |
| 75 | 13.72 to 14.60 | 0.93 | 0.19 | 0.666 | H 99% |
| 76 | 14.25 to 14.99 | 1.19 | 0.14 | 0.647 | H 98% |
| 77 | 14.95 to 15.29 | 0.98 | 0.17 | 0.628 | H 98% |
| 78 | 15.48 to 15.76 | 0.95 | 0.07 | 0.610 | H 99% |
| 79 | 15.68 to 15.86 | 0.89 | 0.06 | 0.603 | H 99% |
| 80 | 15.86 to 16.09 | 1.11 | 0.05 | 0.595 | H 99% |
| 81 | 16.03 to 16.60 | 1.10 | 0.13 | 0.584 | H 99% |
| 82 | 16.39 to 17.14 | 1.06 | 0.19 | 0.568 | H 98% |
| 83 | 16.87 to 17.28 | 0.83 | 0.13 | 0.555 | H 98% |
| 84 | 17.28 to 17.55 | 0.76 | 0.21 | 0.546 | H 98% |
| 85 | 17.40 to 17.70 | 0.74 | 0.03 | 0.537 | H 99% |
| 86 | 17.54 to 18.06 | 0.81 | 0.13 | 0.527 | H 98% |
| 87 | 18.01 to 18.20 | 0.61 | 0.05 | 0.520 | H 99% |
| 88 | 18.15 to 19.02 | 0.74 | 0.04 | 0.499 | H 99% |
| 89 | 18.79 to 19.14 | 0.64 | 0.04 | 0.487 | H 99% |
| 90 | 19.08 to 19.34 | 0.68 | 0.09 | 0.481 | H 99% |
| 91 | 19.42 to 20.14 | 0.69 | 0.10 | 0.463 | H 98% |
| 92 | 19.83 to 20.43 | 0.55 | 0.06 | 0.451 | H 99% |
| 93 | 20.30 to 20.72 | 0.65 | 0.06 | 0.438 | H 99% |
| 94 | 20.71 to 21.33 | 0.60 | 0.10 | 0.421 | H 99% |
| 95 | 21.22 to 22.00 | 0.54 | 0.11 | 0.401 | H 99% |
| 96 | 21.92 to 22.56 | 0.53 | 0.07 | 0.384 | H 99% |
| 97 | 22.56 to 22.78 | 0.24 | 0.04 | 0.371 | H 99% |
| 98 | 22.88 to 23.07 | 0.33 | 0.05 | 0.360 | H 99% |
| 99 | 22.95 to 23.29 | 0.44 | 0.06 | 0.356 | H 99% |
| 100 | 23.10 to 23.48 | 0.36 | 0.07 | 0.350 | H 99% |
| 101 | 23.41 to 23.71 | 0.30 | 0.10 | 0.344 | H 99% |
| 102 | 23.59 to 24.05 | 0.49 | 0.04 | 0.337 | H 99% |
| 103 | 23.88 to 24.38 | 0.46 | 0.05 | 0.328 | H 99% |
| 104 | 24.15 to 24.45 | 0.38 | 0.02 | 0.323 | H 99% |
| 105 | 24.34 to 24.69 | 0.42 | 0.05 | 0.317 | H 99% |
| 106 | 24.53 to 24.86 | 0.48 | 0.07 | 0.311 | H 99% |
| 107 | 24.96 to 25.66 | 0.52 | 0.04 | 0.298 | H 99% |
| 108 | 25.49 to 25.89 | 0.49 | 0.03 | 0.286 | H 99% |
| 109 | 25.74 to 26.32 | 0.51 | 0.05 | 0.278 | H 99% |
| 110 | 26.37 to 26.85 | 0.52 | 0.04 | 0.265 | H 99% |
| 111 | 26.91 to 27.43 | 0.47 | 0.05 | 0.250 | H 99% |
| 112 | 27.24 to 27.76 | 0.46 | 0.02 | 0.243 | H 99% |
| 113 | 27.70 to 28.24 | 0.55 | 0.03 | 0.233 | H 99% |
| 114 | 28.20 to 28.55 | 0.56 | 0.04 | 0.225 | H 99% |
| 115 | 28.68 to 28.85 | 0.52 | 0.02 | 0.217 | H 99% |
| 116 | 29.00 to 29.49 | 0.47 | 0.02 | 0.208 | H 99% |
| 117 | 29.41 to 30.32 | 0.45 | 0.05 | 0.198 | H 99% |
| 118 | 30.81 to 31.40 | 0.72 | 0.07 | 0.173 | H 99% |
| 119 | 31.58 to 32.44 | 0.39 | 0.05 | 0.160 | H 99% |
| 120 | 32.46 to 33.17 | 0.38 | 0.03 | 0.146 | H 99% |
| 121 | 34.30 to 35.37 | 0.49 | 0.04 | 0.120 | H 99% |
| 122 | 35.26 to 35.89 | 0.38 | 0.02 | 0.110 | H 99% |
| 123 | 37.30 to 37.48 | 0.61 | 0.03 | 0.091 | H 99% |
| 124 | 37.48 to 37.86 | 0.56 | 0.03 | 0.088 | H 99% |
| 125 | 39.08 to 39.28 | 0.52 | 0.01 | 0.075 | H 99% |
| 126 | 43.52 to 43.89 | 0.15 | 0.00 | 0.045 | H 99% |
| 127 | 44.98 to 45.39 | 0.14 | 0.00 | 0.038 | H 99% |
| 128 | 46.00 to 46.50 | 0.28 | 0.03 | 0.033 | H 99% |
| 129 | 46.63 to 47.15 | 0.28 | 0.03 | 0.031 | H 99% |
| 130 | 47.22 to 48.06 | 0.24 | 0.01 | 0.028 | H 99% |
| 131 | 47.72 to 48.38 | 0.21 | 0.04 | 0.027 | H 99% |
| 132 | 48.03 to 48.61 | 0.23 | 0.06 | 0.026 | H 99% |
| 133 | 48.85 to 49.20 | 0.24 | 0.01 | 0.024 | H 99% |
| 134 | 128.71 to 128.72 | 0.10 | 0.00 | 0.000 | H 100% |
| 135 | 128.77 to 128.77 | 0.00 | 0.00 | 0.000 | H 100% |

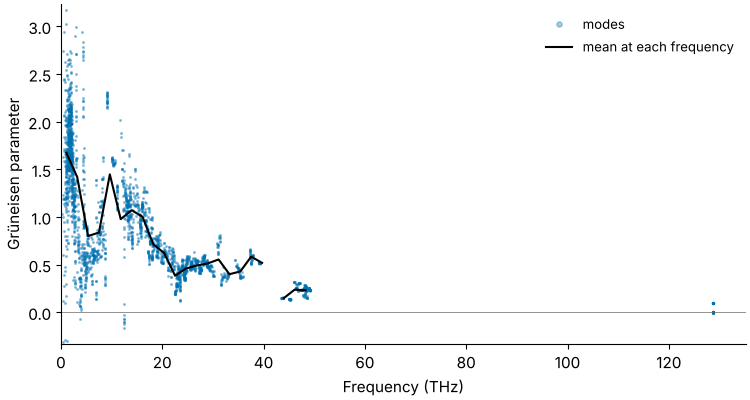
The volume Grüneisen parameters of 2,500 modes of S7 picked at random from the mesh, of which 36 lie outside the plot. A positive one softens as the crystal swells. Modes with a negative one hold 1.2% of the heat capacity at 300 K.

#### Expansion to first order

Warming at a fixed cell builds up a thermal pressure, positive in compression, whose slope with temperature is Σ c·γᵢ/V over the modes, where c is a mode's heat capacity. Letting the cell yield turns that into α = S·Σ c·γ/V. At 300 K, Cv = 1.9515 k per atom and V = 19.828 Å³ per atom, so Cv/V = 1.3588 MPa/K.

| Direction | γ, weighted by heat capacity | Thermal pressure's slope (MPa/K) | α (10⁻⁶/K) |
| --- | --- | --- | --- |
| xx | 1.353 | 1.838 | 43.75 |
| yy | 0.946 | 1.286 | 12.96 |
| zz | 1.312 | 1.783 | 59.24 |
| yz | −0.091 | −0.124 | −10.94 |
| xz | −0.460 | −0.625 | −100.32 |
| xy | 0.022 | 0.030 | 4.01 |

The first three add up to a volume coefficient of 116.0×10⁻⁶/K, and the shears are engineering strains. The tensor's principal values are 0.4, 13.0, 102.6×10⁻⁶/K. Zero-point motion alone swells the static cell by 3.06% in volume. The heat capacity at constant pressure adds T·V·α·C·α, which is 0.1150 k per atom at 300 K.

| T (K) | γ = αBV/Cv | α along a (10⁻⁶/K) | along b | along c | α volume | Volume over the static one (%) | Cp (J/(K mol of atoms)) |
| --- | --- | --- | --- | --- | --- | --- | --- |
| 30 | 1.572 | 14.41 | 2.47 | 25.57 | 39.87 | 3.101 | 4.101 |
| 40 | 1.563 | 17.92 | 3.46 | 33.79 | 52.53 | 3.147 | 5.442 |
| 50 | 1.538 | 20.25 | 4.10 | 39.50 | 61.41 | 3.204 | 6.478 |
| 75 | 1.466 | 23.98 | 5.47 | 46.87 | 74.77 | 3.377 | 8.320 |
| 100 | 1.407 | 26.94 | 6.94 | 49.68 | 82.81 | 3.574 | 9.650 |
| 125 | 1.361 | 29.80 | 8.48 | 50.93 | 89.00 | 3.789 | 10.782 |
| 150 | 1.321 | 32.54 | 10.02 | 51.64 | 94.31 | 4.018 | 11.834 |
| 200 | 1.253 | 37.31 | 12.89 | 52.63 | 103.24 | 4.513 | 13.803 |
| 250 | 1.197 | 41.00 | 15.32 | 53.49 | 110.34 | 5.048 | 15.593 |
| 300 | 1.152 | 43.79 | 17.31 | 54.28 | 115.95 | 5.614 | 17.182 |
| 350 | 1.117 | 45.90 | 18.91 | 55.01 | 120.40 | 6.205 | 18.571 |

Under 30 K the mesh is too coarse for the few modes that count. By 400 K the strain from warming has passed 1.7% in the mean or 3% in one direction, and a theory of first order gives no value.

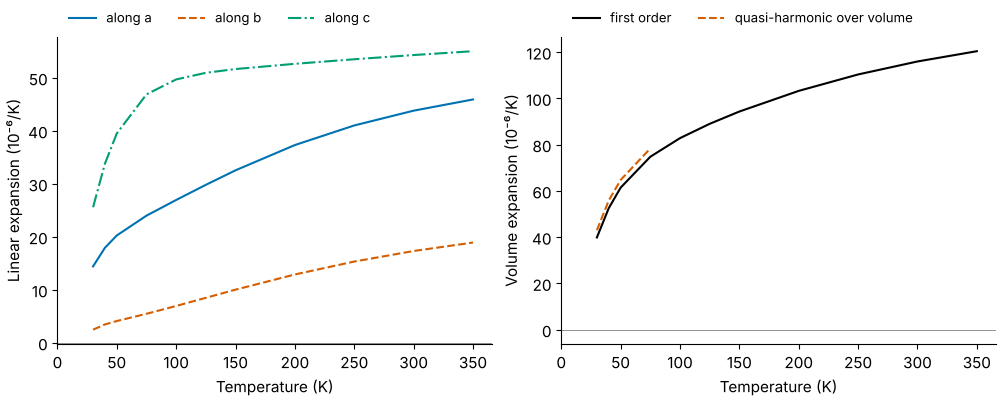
The coefficients of thermal expansion of S7, along the conventional cell's axes to first order (left) and of its volume (right). The first-order curves end before the strain from warming passes 1.7% in the mean or 3% in one direction. The quasi-harmonic curve ends where its least free energy leaves the volumes in the fit, or at 1,000 K.

#### The quasi-harmonic approximation over volume

At each of these volumes the cell's shape and the atoms were relaxed in the static potential, and the phonons were calculated again. Energies are in meV per atom, the static one being measured from the static minimum.

| Change (%) | Volume (Å³/atom) | Static energy | Static pressure (GPa) | Lowest mode (THz) | Mean (THz) | Phonons' free energy at 0 K | 300 K | 600 K | 900 K | In the fit |
| --- | --- | --- | --- | --- | --- | --- | --- | --- | --- | --- |
| −3.5 | 19.134 | 1.12 | 0.537 | 0.17 | 16.553 | 102.69 | 61.52 | −33.56 | −161.66 | yes |
| −2.0 | 19.431 | 0.35 | 0.291 | 0.16 | 16.412 | 101.81 | 60.01 | −36.06 | −165.23 | yes |
| −1.0 | 19.629 | 0.09 | 0.141 | 0.16 | 16.326 | 101.28 | 59.15 | −37.46 | −167.22 | yes |
| 0.0 | 19.828 | 0.00 | 0.000 | 0.16 | 16.238 | 100.73 | 58.13 | −39.19 | −169.70 | yes |
| 1.0 | 20.026 | 0.08 | −0.130 | 0.16 | 16.157 | 100.23 | 57.24 | −40.66 | −171.80 | yes |
| 2.0 | 20.224 | 0.32 | −0.256 | 0.16 | 16.084 | 99.78 | 56.45 | −41.96 | −173.66 | yes |
| 3.5 | 20.522 | 0.96 | −0.436 | 0.16 | 15.961 | 99.01 | 54.98 | −44.46 | −177.27 | yes |
| 5.0 | 20.819 | 1.93 | −0.604 | 0.70i | 15.825 | 98.19 | 54.37 | −44.44 | −176.40 | no |
| 7.0 | 21.216 | 3.50 | −0.781 | 0.16 | 15.753 | 97.72 | 51.98 | −49.71 | −184.88 | no |
| 9.5 | 21.711 | 6.29 | −1.013 | 0.15 | 15.556 | 96.50 | 49.13 | −54.73 | −192.19 | no |

Modes that are imaginary or under 0.1 THz are left out of the sums, and take their entropy with them. So the fit uses the longest run of volumes round the static one in which a real lowest mode keeps a third of its frequency, the share that is left out changes by under 0.05%, the cell relaxed, and the results lie on smooth curves.

The static energy is fitted by a third-order Birch–Murnaghan curve, which gives the calculated pressures within 0.01 GPa, and the phonons' free energy by a parabola, which misses it at 300 K by at most 0.097 meV per atom. Their sum F is least at the equilibrium volume. There B = V·∂²F/∂V², α = (∂s/∂V)/B with s the entropy, and Cp = Cv + T·V·B·α².

| T (K) | Volume (Å³/atom) | B (GPa) | α volume (10⁻⁶/K) | The same to first order | Cp (J/(K mol of atoms)) |
| --- | --- | --- | --- | --- | --- |
| 0 | 20.4284 | 13.2 | 0.0 | 0.0 | 0.000 |
| 50 | 20.4610 | 13.0 | 64.7 | 61.4 | 6.644 |
| 75 | 20.4978 | 12.9 | 78.4 | 74.8 | 8.444 |

By 100 K the least free energy has left the volumes in the fit, and no value is given.

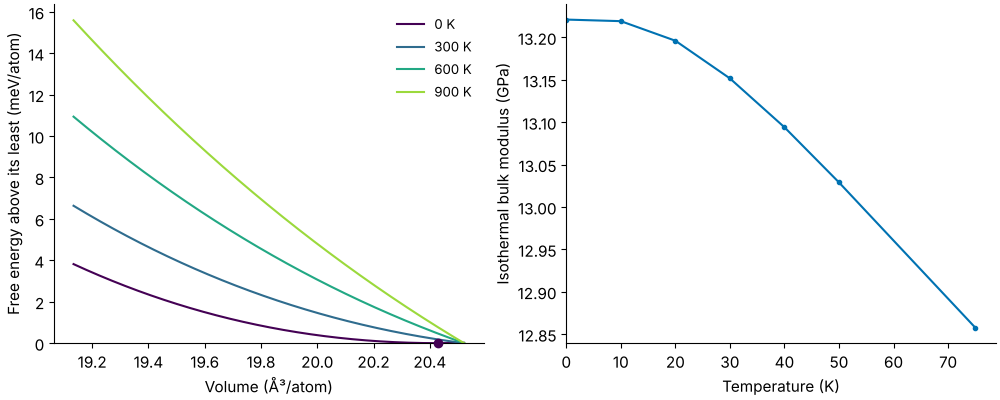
The fitted quasi-harmonic free energy of S7 against volume, each curve measured from its own lowest value, with a dot on each minimum that lies inside the range (left). The bulk modulus is the curvature at the minimum (right).

#### Error bars

The first-order calculation was repeated with a supercell of 225 atoms, a mesh of 8×6×2 and strains of ±1.0%. Its lowest mode is 0.27 THz. At 300 K the two runs give the following.

| Run | α along a (10⁻⁶/K) | along b | along c | α volume | γ = αBV/Cv | Static B (GPa) | Cp (J/(K mol of atoms)) | Entropy (J/(K mol of atoms)) |
| --- | --- | --- | --- | --- | --- | --- | --- | --- |
| Main | 43.79 | 17.31 | 54.28 | 115.95 | 1.15 | 13.51 | 17.18 | 24.34 |
| Repeated | 27.62 | 20.99 | 70.20 | 127.24 | 1.27 | 13.53 | 18.23 | 24.34 |

| Value | Source | Arithmetic | Change |
| --- | --- | --- | --- |
| Volume expansion, first order (10⁻⁶/K) | supercell, mesh and strain | 127.24 − 115.95 | 11.29 |
| Grüneisen parameter, αBV/Cv | supercell, mesh and strain | 1.27 − 1.15 | 0.12 |
| Cp (J/(K mol of atoms)) | supercell, mesh and strain | 18.23 − 17.18 | 1.05 |
| Cp (J/(K mol of atoms)) | the expansion's bar | 2 × 11.29/115.95 × 0.96, which is Cp − Cv | 0.19 |
| Vibrational entropy (J/(K mol of atoms)) | supercell, mesh and strain | 24.34 − 24.34 | 0.00 |
| Static bulk modulus (GPa) | supercell, mesh and strain | 13.53 − 13.51 | 0.02 |

A value's bar is the root of the sum of the squares of its changes, and at least one in the last place that is printed.

### The polymorph's values

| At 300 K | Value | Error bar | The bar covers |
| --- | --- | --- | --- |
| Volume expansion, first order (10⁻⁶/K) | 116.0 | ±11.3 | supercell, mesh and strain |
| Grüneisen parameter, αBV/Cv | 1.15 | ±0.12 | supercell, mesh and strain |
| Cp (J/(K mol of atoms)) | 17.18 | ±1.07 | supercell, mesh and strain; the expansion's bar |
| Vibrational entropy (J/(K mol of atoms)) | 24.34 | ±0.01 | supercell, mesh and strain |
| Static bulk modulus (GPa) | 13.5 | ±0.1 | supercell, mesh and strain |
| Cp (J/(g K)) | 0.525 | ±0.033 | supercell, mesh and strain; the expansion's bar |
| Debye temperature of the hot limit, from the mean square frequency (K) | 1551 | not calculated | nothing |

The linear expansion of S7 at 300 K, to first order and in 10⁻⁶/K, is:

| Run | Along a | Along b | Along c | Least principal value | Middle | Greatest |
| --- | --- | --- | --- | --- | --- | --- |
| Main | 43.8 | 17.3 | 54.3 | 0.4 | 13.0 | 102.6 |
| Repeated with other settings | 27.6 | 21.0 | 70.2 | −53.7 | 9.2 | 171.7 |

As a test, six supercells were drawn from the harmonic phonons' own distribution of displacements, with zero-point motion. This is the rms force that the harmonic constants miss in them, as a share of the whole, at the first of 100, 300 and 600 K where it passes 40%. A large share need not shift an element's mean frequency much.

| T (K) | All atoms of S7 | H | Ca | Rb | Sn |
| --- | --- | --- | --- | --- | --- |
| 100 | 87% | 95% | 40% | 45% | 39% |

No bar covers anharmonicity beyond the quasi-harmonic level or the functional's error. The two runs' linear values differ by over half of their range, so the anisotropy isn't resolved. For S7 the route over volume gave too little to compare with, so the expansion's bar lacks the two theories' difference, which may be its largest part. In S7 87% of the rms force at 100 K isn't harmonic, so its values at that temperature and above are rough. No separate long-range electric term is added to the phonons, so the splitting of longitudinal from transverse optical modes is missing at Γ and rough near it. Values above room temperature assume that the phase survives.

## Inelastic neutron scattering of polymorph S7

The phonons here are calculated in the learned interatomic potential that was used for the structure search.

A neutron that creates a phonon loses that phonon's energy, so the scattering at each momentum transfer Q maps the spectrum. For one mode of angular frequency ω and eigenvector e, the strength is |Σ b·exp(−Q·U·Q/2)·(Q·e)/√m|²·(n + 1)·ħ/(2ω). Σ runs over the primitive cell's N atoms, b is the natural element's coherent scattering length in pymatgen's table, U the atom's mean square displacement, m its mass and n the mode's occupation. The dynamical matrix is taken at Q with the atoms' positions in its phases, so e already holds the phase factor through which the atoms interfere. S(Q, E) is the sum of the strengths in an energy bin, averaged over the directions of Q, and divided by N and by the bin's width. Modes under 0.1 THz are left out.

### Polymorph S7

The phonons are the learned potential's, from a supercell of 360 atoms. In each of 40 shells of Q, 0.25 1/Å thick, 100 vectors were drawn at random. The table gives S(Q, E) in thousandths of fm² per meV and atom, averaged over ranges of Q in 1/Å. Empty rows are skipped. Below the optical modes the scattering comes from few of the vectors, and is the least sure. Warming fills the low modes, but its thermal factor also weakens every one-phonon line, so the warm spectrum can lie under the cold one at high energies.

| Energy (meV) | 20 K, Q 0 to 2 | 20 K, Q 2 to 4 | 20 K, Q 4 to 6 | 20 K, Q 6 to 8 | 20 K, Q 8 to 10 | 300 K, Q 2 to 10 |
| --- | --- | --- | --- | --- | --- | --- |
| 0.0 to 2.6 | 2.9 | 20.2 | 53.5 | 70.8 | 104.9 | 174.8 |
| 2.6 to 5.2 | 14.9 | 83.2 | 182.1 | 292.4 | 409.3 | 357.8 |
| 5.2 to 7.8 | 12.3 | 71.2 | 161.6 | 269.4 | 377.6 | 239.1 |
| 7.8 to 10.4 | 8.1 | 48.0 | 110.7 | 183.3 | 259.9 | 137.0 |
| 10.4 to 12.9 | 12.3 | 48.2 | 55.4 | 66.6 | 87.2 | 52.6 |
| 12.9 to 15.5 | 1.3 | 7.6 | 19.9 | 31.2 | 37.4 | 24.6 |
| 15.5 to 18.1 | 3.4 | 19.3 | 26.3 | 30.4 | 33.1 | 21.0 |
| 18.1 to 20.7 | 5.6 | 23.0 | 30.6 | 36.1 | 40.0 | 22.2 |
| 20.7 to 23.3 | 5.5 | 21.4 | 23.6 | 21.6 | 21.2 | 12.9 |
| 23.3 to 25.9 | 0.4 | 2.0 | 5.1 | 7.4 | 9.3 | 4.7 |
| 25.9 to 28.5 | 0.5 | 2.4 | 6.5 | 9.4 | 11.3 | 5.6 |
| 28.5 to 31.1 | 7.1 | 30.5 | 33.8 | 25.1 | 15.5 | 11.9 |
| 31.1 to 33.6 | 3.9 | 16.7 | 18.8 | 19.3 | 16.0 | 8.2 |
| 33.6 to 36.2 | 8.2 | 31.3 | 33.6 | 30.1 | 18.0 | 10.0 |
| 36.2 to 38.8 | 2.3 | 13.9 | 18.4 | 16.4 | 9.2 | 5.2 |
| 41.4 to 44.0 | 0.9 | 10.7 | 18.2 | 17.0 | 11.4 | 8.5 |
| 44.0 to 46.6 | 1.7 | 9.5 | 11.4 | 8.2 | 3.7 | 2.7 |
| 46.6 to 49.2 | 0.3 | 2.0 | 3.5 | 3.1 | 1.5 | 1.4 |
| 49.2 to 51.8 | 2.6 | 18.8 | 34.3 | 29.1 | 17.3 | 11.8 |
| 51.8 to 54.4 | 4.2 | 26.7 | 44.2 | 41.2 | 26.3 | 15.4 |
| 54.4 to 56.9 | 4.6 | 29.5 | 51.3 | 44.1 | 29.9 | 19.4 |
| 56.9 to 59.5 | 2.1 | 13.7 | 21.4 | 20.1 | 11.6 | 7.5 |
| 59.5 to 62.1 | 1.6 | 9.9 | 18.4 | 16.2 | 11.7 | 7.6 |
| 62.1 to 64.7 | 2.2 | 14.7 | 26.4 | 25.4 | 17.3 | 11.3 |
| 64.7 to 67.3 | 2.6 | 16.8 | 29.7 | 28.4 | 18.0 | 10.8 |
| 67.3 to 69.9 | 1.4 | 11.9 | 20.0 | 21.7 | 14.6 | 9.4 |
| 69.9 to 72.5 | 3.1 | 16.4 | 28.2 | 26.9 | 18.1 | 10.2 |
| 72.5 to 75.1 | 3.5 | 22.7 | 37.7 | 34.9 | 24.2 | 12.8 |
| 75.1 to 77.6 | 0.6 | 3.8 | 7.5 | 7.4 | 5.0 | 3.3 |
| 77.6 to 80.2 | 3.0 | 18.0 | 31.3 | 31.7 | 22.8 | 13.3 |
| 80.2 to 82.8 | 1.3 | 9.9 | 17.2 | 16.5 | 12.5 | 7.8 |
| 82.8 to 85.4 | 1.9 | 11.1 | 19.0 | 20.3 | 14.7 | 8.7 |
| 85.4 to 88.0 | 1.1 | 7.5 | 13.2 | 13.6 | 9.8 | 6.0 |
| 88.0 to 90.6 | 0.8 | 5.7 | 9.8 | 11.0 | 7.5 | 4.8 |
| 90.6 to 93.2 | 1.0 | 6.8 | 11.3 | 13.1 | 10.2 | 5.7 |
| 93.2 to 95.8 | 3.4 | 14.9 | 24.0 | 24.3 | 16.1 | 8.1 |
| 95.8 to 98.4 | 3.4 | 16.7 | 29.8 | 30.4 | 20.8 | 12.1 |
| 98.4 to 100.9 | 2.9 | 14.8 | 26.0 | 28.5 | 21.1 | 11.9 |
| 100.9 to 103.5 | 2.3 | 11.6 | 22.7 | 24.3 | 18.3 | 10.8 |
| 103.5 to 106.1 | 1.1 | 6.5 | 11.4 | 12.8 | 9.7 | 5.7 |
| 106.1 to 108.7 | 1.7 | 9.1 | 17.3 | 19.2 | 14.8 | 8.3 |
| 108.7 to 111.3 | 1.1 | 6.3 | 10.7 | 12.6 | 9.7 | 5.6 |
| 111.3 to 113.9 | 1.7 | 7.5 | 14.6 | 15.5 | 13.1 | 7.4 |
| 113.9 to 116.5 | 1.4 | 6.9 | 13.0 | 15.2 | 11.9 | 6.8 |
| 116.5 to 119.1 | 1.6 | 9.2 | 15.8 | 18.7 | 15.8 | 8.4 |
| 119.1 to 121.6 | 1.4 | 6.5 | 12.4 | 13.1 | 10.3 | 6.0 |
| 121.6 to 124.2 | 0.9 | 4.3 | 8.2 | 10.2 | 7.4 | 4.3 |
| 124.2 to 126.8 | 0.2 | 1.2 | 1.8 | 1.9 | 1.6 | 0.9 |
| 126.8 to 129.4 | 0.9 | 3.9 | 6.8 | 7.7 | 6.7 | 3.4 |
| 129.4 to 132.0 | 0.8 | 3.5 | 6.2 | 7.9 | 6.3 | 3.3 |
| 132.0 to 134.6 | 0.7 | 2.7 | 5.6 | 5.7 | 5.0 | 2.7 |
| 134.6 to 137.2 | 0.9 | 4.0 | 7.8 | 8.8 | 7.8 | 4.1 |
| 139.8 to 142.4 | 0.2 | 0.8 | 1.7 | 1.9 | 1.6 | 0.8 |
| 142.4 to 144.9 | 0.6 | 2.6 | 4.9 | 5.6 | 5.3 | 2.5 |
| 144.9 to 147.5 | 0.7 | 2.8 | 6.0 | 7.7 | 6.4 | 2.9 |
| 147.5 to 150.1 | 0.5 | 1.8 | 3.3 | 4.8 | 4.2 | 1.7 |
| 152.7 to 155.3 | 1.1 | 5.0 | 10.1 | 11.0 | 10.2 | 4.9 |
| 155.3 to 157.9 | 0.7 | 3.0 | 5.8 | 6.7 | 6.8 | 3.0 |
| 160.5 to 163.1 | 1.0 | 3.8 | 7.2 | 8.7 | 7.3 | 3.7 |
| 178.6 to 181.2 | 0.4 | 2.6 | 4.7 | 5.6 | 5.0 | 1.7 |
| 181.2 to 183.8 | 0.2 | 1.1 | 1.4 | 2.0 | 2.0 | 0.6 |
| 183.8 to 186.4 | 0.1 | 1.0 | 1.5 | 2.1 | 1.9 | 0.5 |
| 186.4 to 188.9 | 0.4 | 2.2 | 4.6 | 5.8 | 4.5 | 1.4 |
| 188.9 to 191.5 | 0.2 | 1.0 | 2.3 | 2.5 | 1.8 | 0.6 |
| 191.5 to 194.1 | 0.6 | 4.2 | 7.4 | 8.5 | 7.2 | 2.1 |
| 194.1 to 196.7 | 0.4 | 2.1 | 4.3 | 5.1 | 3.9 | 1.4 |
| 196.7 to 199.3 | 0.7 | 4.2 | 8.1 | 9.3 | 7.2 | 2.3 |
| 199.3 to 201.9 | 0.7 | 3.5 | 6.4 | 7.5 | 6.3 | 1.8 |
| 201.9 to 204.5 | 0.6 | 3.0 | 5.5 | 6.1 | 4.8 | 1.5 |
| 530.6 to 533.2 | 0.1 | 2.0 | 3.6 | 1.7 | 0.3 | 0.4 |

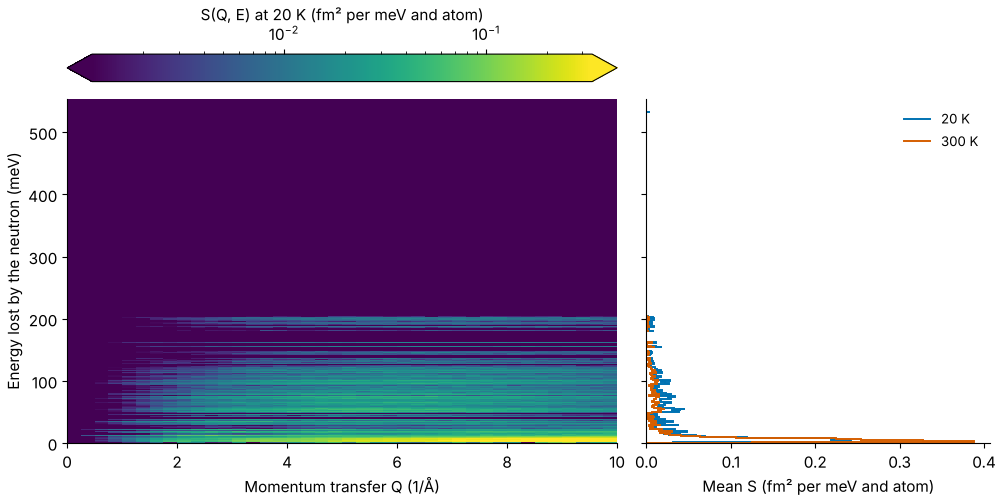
The coherent one-phonon scattering by a powder of S7 at 20 K (left, on a logarithmic scale), and its mean over Q from 2 to 10 1/Å at two temperatures (right). The speckle comes from sampling 100 vectors in each shell of Q.

These are the peaks of the mean spectrum at 20 K. A peak is a bin, 1.29 meV wide, that stands over three combined standard errors above the dip between it and any higher one. The search starts after the first bin that lies wholly above 0.1 THz, and at most the ten highest are listed.

| Energy (meV) | THz | S (fm² per meV and atom) | Standard error of S over ten batches of directions |
| --- | --- | --- | --- |
| 3.2 | 0.78 | 0.2419 | ±0.0033 |
| 18.8 | 4.54 | 0.0475 | ±0.0004 |
| 21.4 | 5.16 | 0.0338 | ±0.0003 |
| 29.1 | 7.04 | 0.0385 | ±0.0007 |
| 34.3 | 8.29 | 0.0311 | ±0.0003 |
| 51.1 | 12.36 | 0.0389 | ±0.0005 |
| 55.0 | 13.30 | 0.0451 | ±0.0006 |
| 65.4 | 15.80 | 0.0296 | ±0.0006 |
| 71.8 | 17.37 | 0.0288 | ±0.0007 |
| 74.4 | 17.99 | 0.0339 | ±0.0006 |

### Limits

As a test, six supercells were drawn from the harmonic phonons' own distribution of displacements, with zero-point motion. This is the rms force that the harmonic constants miss in them, as a share of the whole, at the first of 100, 300 and 600 K where it passes 40%. A large share need not shift an element's mean frequency much.

| T (K) | All atoms of S7 | H | Ca | Rb | Sn |
| --- | --- | --- | --- | --- | --- |
| 100 | 87% | 95% | 40% | 45% | 39% |

The bars cover the sampling alone. Incoherent scattering, absorption, scattering by several phonons and the modes' widths are left out, as is which Q and E an instrument can reach. In S7 87% of the rms force at 100 K isn't harmonic, so its values at that temperature and above are rough. No separate long-range electric term is added to the phonons, so the splitting of longitudinal from transverse optical modes is missing at Γ and rough near it. Ordinary hydrogen scatters mostly incoherently, so a measured spectrum would follow its own motion instead.

## Powder patterns and thermal motion of polymorph S7

DFT here is VASP in r²SCAN+rVV10.

The phonons here are calculated in the learned interatomic potential that was used for the structure search.

A powder pattern is how a laboratory would recognise the phase. The lines' places follow from the cell by Bragg's law, λ = 2d sin θ, and their strengths from the structure factor F = Σ f·exp(−2π² g·U·g)·exp(2πi g·r), summed over the atoms. Here g is the reciprocal vector of length 1/d, r an atom's place, U its tensor of mean square displacements, and f its scattering strength. For X-rays f starts at the atomic number and falls with sin θ/λ, and for neutrons it's a fixed length, which doesn't grow with the atomic number. Both come from standard tables for neutral, natural atoms. The wavelength is set to λ = 1.5406 Å (copper Kα₁) throughout.

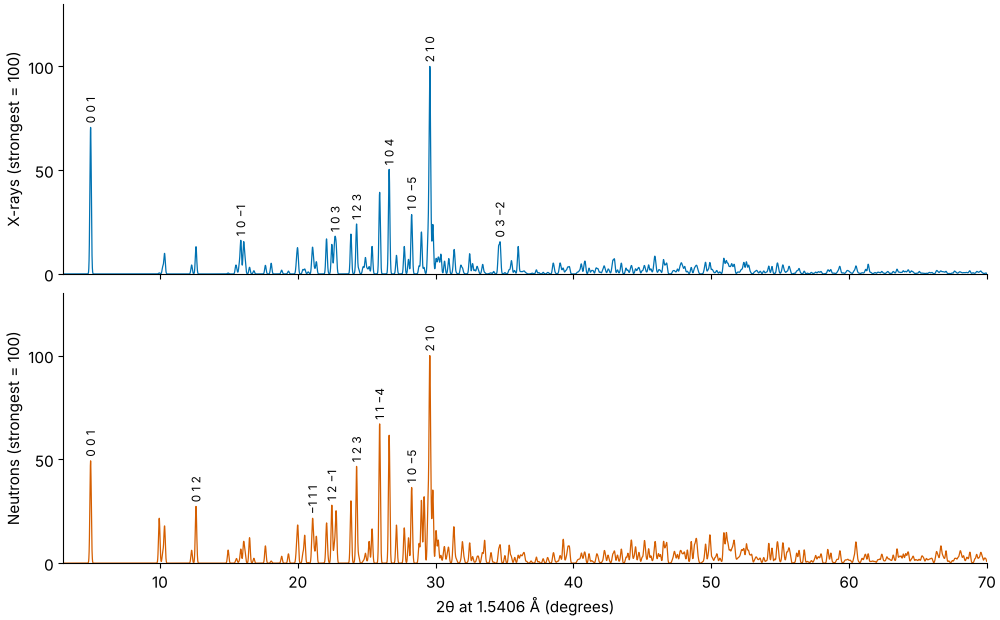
The calculated powder pattern of S7, for X-rays (top) and neutrons (bottom). Lines are given a full width of 0.12°, and some strong peaks are labelled, in the conventional cell of S7, by the reflection that adds the most at their top.

### Polymorph S7

DFT's static cell, in P1, has a = 5.911, b = 9.254 and c = 17.808 Å, with α = 77.7°, β = 89.9° and γ = 71.5°. The thermal strain comes from the learned potential's phonons in twelve strained cells. To first order it is the elastic compliance times Σ E·γ/V, where E is a mode's energy with its zero-point part, γ its Grüneisen tensor and V the volume. At 300 K that gives 2.15%, 1.25% and 2.22% along a, b and c. The cell then has a = 6.038, b = 9.370 and c = 18.206 Å, with α = 78.6°, β = 91.6° and γ = 71.2°, which is 5.7% larger in volume. The fractional coordinates are left as DFT's.

#### Thermal motion

An atom of mass m has U = Σ E·e·e*/(m·ω²), averaged over the mesh's wave vectors and summed over the branches, where E is a mode's energy with its zero-point part and e the atom's part of its eigenvector. These come from the learned potential's harmonic phonons, on a mesh of 12×8×4. A finite mesh misses a little of the longest waves' motion. At 300 K the distinct sites have the following, in Å², with B = 8π²U for the mean.

| Element and Wyckoff letter | x | y | z | Least U | Middle | Greatest | Mean U | B |
| --- | --- | --- | --- | --- | --- | --- | --- | --- |
| H a | 0.2461 | 0.1743 | 0.6640 | 0.0682 | 0.1462 | 0.6313 | 0.2819 | 22.26 |
| H a | 0.7160 | 0.2914 | 0.9282 | 0.0355 | 0.0506 | 0.0753 | 0.0538 | 4.25 |
| H a | 0.5641 | 0.9760 | 0.5236 | 0.0326 | 0.0483 | 0.0632 | 0.0481 | 3.80 |
| H a | 0.8462 | 0.8890 | 0.9411 | 0.0431 | 0.0592 | 0.1267 | 0.0763 | 6.02 |
| H a | 0.4661 | 0.7847 | 0.7158 | 0.0411 | 0.0673 | 0.1217 | 0.0767 | 6.06 |
| H a | 0.6127 | 0.9666 | 0.7740 | 0.0743 | 0.1150 | 0.4023 | 0.1972 | 15.57 |
| H a | 0.0823 | 0.4017 | 0.7410 | 0.0370 | 0.0591 | 0.1265 | 0.0742 | 5.86 |
| H a | 0.4445 | 0.2930 | 0.0406 | 0.0340 | 0.0518 | 0.0686 | 0.0515 | 4.06 |
| H a | 0.7968 | 0.5517 | 0.0287 | 0.0429 | 0.0452 | 0.0630 | 0.0504 | 3.98 |
| H a | 0.3849 | 0.1203 | 0.3367 | 0.0249 | 0.0335 | 0.0716 | 0.0433 | 3.42 |
| H a | 0.1707 | 0.3100 | 0.2035 | 0.0301 | 0.0349 | 0.0393 | 0.0348 | 2.75 |
| H a | 0.4126 | 0.8845 | 0.9385 | 0.0380 | 0.0616 | 0.1313 | 0.0770 | 6.08 |
| H a | 0.7138 | 0.2718 | 0.3811 | 0.0294 | 0.0385 | 0.0594 | 0.0424 | 3.35 |
| H a | 0.2943 | 0.0885 | 0.6647 | 0.0700 | 0.1171 | 0.4686 | 0.2186 | 17.26 |
| H a | 0.0253 | 0.4127 | 0.3304 | 0.0239 | 0.0387 | 0.0835 | 0.0487 | 3.85 |
| H a | 0.6858 | 0.3026 | 0.2131 | 0.0278 | 0.0361 | 0.0451 | 0.0363 | 2.87 |
| H a | 0.2574 | 0.6340 | 0.2218 | 0.0319 | 0.0444 | 0.0670 | 0.0478 | 3.77 |
| H a | 0.8647 | 0.3612 | 0.5228 | 0.0347 | 0.0437 | 0.0532 | 0.0438 | 3.46 |
| H a | 0.5906 | 0.9820 | 0.8135 | 0.0775 | 0.1332 | 0.1702 | 0.1270 | 10.03 |
| H a | 0.3980 | 0.5206 | 0.3707 | 0.0249 | 0.0298 | 0.0946 | 0.0498 | 3.93 |
| H a | 0.7421 | 0.7656 | 0.3117 | 0.0342 | 0.0357 | 0.0473 | 0.0391 | 3.09 |
| H a | 0.3178 | 0.4897 | 0.6295 | 0.0345 | 0.0968 | 0.1200 | 0.0838 | 6.61 |
| H a | 0.0989 | 0.9828 | 0.2342 | 0.0300 | 0.0419 | 0.0589 | 0.0436 | 3.44 |
| H a | 0.4468 | 0.7338 | 0.4293 | 0.0297 | 0.0365 | 0.0663 | 0.0441 | 3.49 |
| H a | 0.9487 | 0.6732 | 0.4465 | 0.0320 | 0.0346 | 0.0464 | 0.0377 | 2.97 |
| H a | 0.9684 | 0.9645 | 0.3798 | 0.0267 | 0.0343 | 0.0607 | 0.0406 | 3.21 |
| H a | 0.2131 | 0.7504 | 0.8325 | 0.0387 | 0.0862 | 0.1074 | 0.0774 | 6.11 |
| Ca a | 0.6369 | 0.9089 | 0.4111 | 0.0148 | 0.0199 | 0.0239 | 0.0195 | 1.54 |
| Ca a | 0.9974 | 0.1815 | 0.2999 | 0.0135 | 0.0146 | 0.0211 | 0.0164 | 1.29 |
| Ca a | 0.3877 | 0.3757 | 0.2885 | 0.0134 | 0.0142 | 0.0225 | 0.0167 | 1.32 |
| Ca a | 0.1525 | 0.7545 | 0.3309 | 0.0134 | 0.0202 | 0.0251 | 0.0196 | 1.55 |
| Ca a | 0.7544 | 0.5192 | 0.4052 | 0.0153 | 0.0196 | 0.0204 | 0.0185 | 1.46 |
| Rb a | 0.3802 | 0.3271 | 0.5146 | 0.0251 | 0.0410 | 0.0651 | 0.0437 | 3.45 |
| Rb a | 0.2613 | 0.6243 | 0.0369 | 0.0309 | 0.0314 | 0.0846 | 0.0490 | 3.87 |
| Rb a | 0.9651 | 0.2345 | 0.0758 | 0.0266 | 0.0315 | 0.0337 | 0.0306 | 2.42 |
| Rb a | 0.5561 | 0.0417 | 0.1883 | 0.0190 | 0.0252 | 0.0320 | 0.0254 | 2.00 |
| Rb a | 0.7769 | 0.6026 | 0.1793 | 0.0206 | 0.0261 | 0.0343 | 0.0270 | 2.13 |
| Rb a | 0.7682 | 0.6126 | 0.8654 | 0.0295 | 0.0486 | 0.0543 | 0.0442 | 3.49 |
| Rb a | 0.0176 | 0.1099 | 0.8259 | 0.0333 | 0.0385 | 0.0472 | 0.0397 | 3.13 |
| Rb a | 0.0423 | 0.0201 | 0.5323 | 0.0282 | 0.0415 | 0.0639 | 0.0445 | 3.52 |
| Rb a | 0.7628 | 0.6172 | 0.6098 | 0.0275 | 0.0389 | 0.0397 | 0.0354 | 2.79 |
| Sn a | 0.4204 | 0.2778 | 0.9394 | 0.0237 | 0.0264 | 0.0296 | 0.0266 | 2.10 |
| Sn a | 0.6002 | 0.9348 | 0.0005 | 0.0227 | 0.0242 | 0.0497 | 0.0322 | 2.54 |
| Sn a | 0.3731 | 0.4280 | 0.7355 | 0.0272 | 0.0319 | 0.0386 | 0.0326 | 2.57 |
| Sn a | 0.1762 | 0.7629 | 0.7302 | 0.0282 | 0.0378 | 0.0488 | 0.0383 | 3.02 |

| T (K) | Mean U of H | Mean U of Ca | Mean U of Rb | Mean U of Sn |
| --- | --- | --- | --- | --- |
| 0 | 0.0326 | 0.0032 | 0.0037 | 0.0028 |
| 100 | 0.0417 | 0.0068 | 0.0130 | 0.0111 |
| 200 | 0.0575 | 0.0124 | 0.0253 | 0.0217 |
| 300 | 0.0758 | 0.0181 | 0.0377 | 0.0324 |
| 400 | 0.0952 | 0.0240 | 0.0502 | 0.0431 |
| 600 | 0.1359 | 0.0358 | 0.0752 | 0.0646 |
| 900 | 0.1988 | 0.0535 | 0.1127 | 0.0969 |

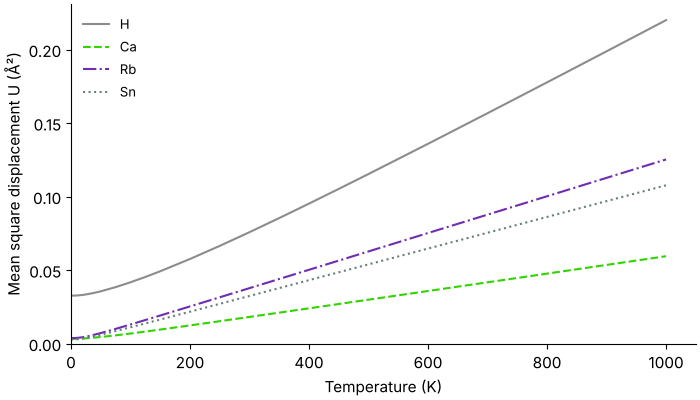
The harmonic mean square displacement along one direction in S7, averaged over directions and over each element's atoms. What remains at 0 K is zero-point motion.

#### The strongest X-ray line, worked through

For 0 0 1, d = 17.7624 Å, so 2θ = 4.97° and sin θ/λ = 0.0281 per Å. Each element's sum is over its atoms in the calculated cell of 45, and holds their phases and thermal factors.

| Element | f (electrons) | Sum, real part | Imaginary part |
| --- | --- | --- | --- |
| H | 0.99 | −2.788 | 1.206 |
| Ca | 19.69 | −2.707 | 3.881 |
| Rb | 36.63 | 1.043 | −0.049 |
| Sn | 49.65 | 1.711 | −2.352 |

Adding f times each sum gives |F| = 78.6 electrons. The line's strength is |F|² times the number of equivalent reflections, 2, times the Lorentz and polarisation factor (1 + cos²2θ)/(sin²θ·cos θ) = 1060.4. Neutrons have the same form without the factor 1 + cos²2θ.

#### Lines

From 2θ = 3.1° to 70°, 491 distinct reflections reach 1% of the strongest for X-rays or for neutrons. These are the 150 strongest. Reflections that overlap are listed apart.

| h k l | d (Å) | 2θ (°) | Equivalents | X-ray F (electrons) | X-ray strength (strongest = 100) | Neutron F (fm) | Neutron strength (strongest = 100) |
| --- | --- | --- | --- | --- | --- | --- | --- |
| 0 0 1 | 17.7624 | 4.97 | 2 | 78.6 | 100.0 | 15.8 | 73.5 |
| 0 0 2 | 8.8812 | 9.95 | 2 | 13.1 | 0.7 | 20.9 | 32.2 |
| 0 1 0 | 8.6572 | 10.21 | 2 | 35.1 | 4.7 | 10.4 | 7.5 |
| 0 1 1 | 8.5501 | 10.34 | 2 | 61.0 | 13.8 | 19.7 | 26.4 |
| 0 1 −1 | 7.1898 | 12.30 | 2 | 48.3 | 6.1 | 13.8 | 9.2 |
| 0 1 2 | 7.0091 | 12.62 | 2 | 86.5 | 18.6 | 29.7 | 40.7 |
| 0 0 3 | 5.9208 | 14.95 | 2 | 18.9 | 0.6 | 16.9 | 9.4 |
| 1 1 0 | 5.7108 | 15.50 | 2 | 53.6 | 4.7 | 5.7 | 1.0 |
| 0 1 −2 | 5.6177 | 15.76 | 2 | 61.2 | 5.9 | 6.2 | 1.1 |
| 1 0 −1 | 5.5789 | 15.87 | 2 | 119.8 | 22.3 | 18.5 | 10.0 |
| 1 1 1 | 5.5093 | 16.07 | 2 | 117.0 | 20.8 | 22.6 | 14.6 |
| 0 1 3 | 5.4742 | 16.18 | 2 | 78.4 | 9.2 | 16.2 | 7.4 |
| 1 1 −1 | 5.3669 | 16.50 | 2 | 56.3 | 4.6 | 25.9 | 18.2 |
| 1 0 −2 | 5.0195 | 17.66 | 2 | 68.5 | 5.9 | 22.8 | 12.4 |
| 1 1 2 | 4.9047 | 18.07 | 2 | 78.3 | 7.3 | 8.2 | 1.5 |
| 1 1 −2 | 4.7082 | 18.83 | 2 | 48.5 | 2.6 | 15.3 | 4.9 |
| 1 0 2 | 4.5893 | 19.33 | 2 | 43.1 | 1.9 | 18.3 | 6.7 |
| 0 1 −3 | 4.4558 | 19.91 | 2 | 78.6 | 6.0 | 20.4 | 7.8 |
| 0 0 4 | 4.4406 | 19.98 | 2 | 94.5 | 8.7 | 20.0 | 7.5 |
| 0 2 1 | 4.4335 | 20.01 | 2 | 92.5 | 8.3 | 32.2 | 19.3 |
| 0 1 4 | 4.3551 | 20.38 | 2 | 56.1 | 2.9 | 19.3 | 6.7 |
| 0 2 0 | 4.3286 | 20.50 | 2 | 53.4 | 2.6 | 32.6 | 18.8 |
| −1 1 1 | 4.2173 | 21.05 | 2 | 116.9 | 11.9 | 33.8 | 19.2 |
| 1 2 1 | 4.2050 | 21.11 | 2 | 98.3 | 8.4 | 29.6 | 14.7 |
| 1 2 0 | 4.1847 | 21.21 | 2 | 60.0 | 3.1 | 20.7 | 7.1 |
| 1 −1 0 | 4.1581 | 21.35 | 2 | 99.0 | 8.3 | 34.1 | 19.1 |
| 1 1 −3 | 4.0211 | 22.09 | 2 | 172.8 | 23.5 | 41.6 | 26.5 |
| 1 2 −1 | 3.9531 | 22.47 | 2 | 162.7 | 20.1 | 52.9 | 41.6 |
| 0 2 3 | 3.9254 | 22.63 | 2 | 101.1 | 7.6 | 22.8 | 7.6 |
| 1 0 3 | 3.9140 | 22.70 | 2 | 157.9 | 18.6 | 24.5 | 8.8 |
| 1 −1 1 | 3.8988 | 22.79 | 2 | 152.6 | 17.2 | 49.6 | 35.5 |
| −1 1 3 | 3.7262 | 23.86 | 2 | 201.3 | 27.2 | 58.1 | 44.7 |
| 1 2 3 | 3.6643 | 24.27 | 2 | 229.1 | 34.0 | 73.5 | 69.2 |
| 0 1 −4 | 3.6421 | 24.42 | 2 | 71.4 | 3.3 | 19.9 | 5.0 |
| 0 1 5 | 3.5711 | 24.91 | 2 | 133.3 | 10.9 | 23.7 | 6.9 |
| 1 −1 2 | 3.5339 | 25.18 | 2 | 90.8 | 4.9 | 36.1 | 15.6 |
| 0 2 4 | 3.5046 | 25.39 | 2 | 178.6 | 18.8 | 45.8 | 24.6 |
| 1 1 −4 | 3.4316 | 25.94 | 2 | 314.8 | 55.7 | 94.2 | 100.0 |
| 1 0 4 | 3.3443 | 26.63 | 2 | 326.7 | 56.8 | 86.4 | 80.1 |
| −1 1 4 | 3.3440 | 26.64 | 2 | 165.8 | 14.6 | 33.2 | 11.8 |
| 1 2 4 | 3.2801 | 27.16 | 2 | 157.6 | 12.7 | 51.4 | 27.3 |
| 1 2 −3 | 3.2144 | 27.73 | 2 | 195.9 | 18.7 | 50.5 | 25.3 |
| 0 2 −3 | 3.1799 | 28.04 | 2 | 144.4 | 9.9 | 43.3 | 18.2 |
| 1 0 −5 | 3.1558 | 28.26 | 2 | 262.7 | 32.4 | 64.7 | 40.1 |
| 1 −1 3 | 3.1512 | 28.30 | 2 | 151.2 | 10.7 | 43.8 | 18.3 |
| 0 2 5 | 3.0967 | 28.81 | 2 | 109.8 | 5.4 | 38.9 | 14.0 |
| 1 1 5 | 3.0791 | 28.97 | 2 | 253.5 | 28.6 | 70.2 | 44.9 |
| 0 1 −5 | 3.0607 | 29.15 | 2 | 93.4 | 3.8 | 30.6 | 8.4 |
| 1 3 1 | 3.0593 | 29.17 | 2 | 21.7 | 0.2 | 52.8 | 25.1 |
| −1 2 1 | 3.0570 | 29.19 | 2 | 34.1 | 0.5 | 41.7 | 15.7 |
| −1 2 2 | 3.0303 | 29.45 | 2 | 235.1 | 23.7 | 67.5 | 40.3 |
| 2 1 0 | 3.0179 | 29.58 | 2 | 475.6 | 96.3 | 103.9 | 94.7 |
| 1 3 2 | 3.0178 | 29.58 | 2 | 254.8 | 27.6 | 64.6 | 36.6 |
| 1 3 0 | 3.0120 | 29.64 | 2 | 244.1 | 25.2 | 48.8 | 20.8 |
| 0 1 6 | 3.0090 | 29.67 | 2 | 164.5 | 11.4 | 46.5 | 18.9 |
| 1 −2 0 | 2.9954 | 29.80 | 2 | 275.4 | 31.7 | 77.3 | 51.8 |
| −1 1 5 | 2.9725 | 30.04 | 2 | 158.1 | 10.3 | 52.1 | 23.2 |
| 1 1 −5 | 2.9575 | 30.19 | 2 | 82.9 | 2.8 | 41.5 | 14.6 |
| 0 3 1 | 2.9520 | 30.25 | 2 | 131.9 | 7.0 | 13.9 | 1.6 |
| 0 3 2 | 2.9391 | 30.39 | 2 | 181.9 | 13.3 | 25.8 | 5.5 |
| −1 2 3 | 2.9218 | 30.57 | 2 | 14.3 | 0.1 | 24.4 | 4.9 |
| 1 2 5 | 2.9142 | 30.65 | 2 | 148.8 | 8.7 | 35.4 | 10.3 |
| 1 3 3 | 2.8976 | 30.83 | 2 | 15.3 | 0.1 | 24.0 | 4.7 |
| 1 0 5 | 2.8882 | 30.94 | 2 | 91.8 | 3.3 | 34.5 | 9.6 |
| 0 3 0 | 2.8857 | 30.96 | 2 | 125.3 | 6.1 | 11.8 | 1.1 |
| 2 2 0 | 2.8554 | 31.30 | 2 | 31.3 | 0.4 | 29.5 | 6.9 |
| 1 2 −4 | 2.8549 | 31.31 | 2 | 89.5 | 3.0 | 27.3 | 5.9 |
| 2 0 −1 | 2.8525 | 31.33 | 2 | 63.7 | 1.5 | 27.3 | 5.9 |
| 0 3 3 | 2.8500 | 31.36 | 2 | 186.9 | 13.1 | 36.4 | 10.4 |
| 0 2 −4 | 2.8089 | 31.83 | 2 | 125.3 | 5.7 | 14.4 | 1.6 |
| 2 2 −1 | 2.7996 | 31.94 | 2 | 48.6 | 0.9 | 30.6 | 7.1 |
| 1 −1 4 | 2.7987 | 31.95 | 2 | 92.2 | 3.1 | 32.3 | 7.9 |
| 0 3 −1 | 2.7550 | 32.47 | 2 | 134.7 | 6.3 | 11.0 | 0.9 |
| 2 2 2 | 2.7546 | 32.48 | 2 | 114.0 | 4.5 | 41.0 | 12.4 |
| 0 2 6 | 2.7371 | 32.69 | 2 | 131.1 | 5.9 | 24.5 | 4.4 |
| 1 3 −2 | 2.7115 | 33.01 | 2 | 119.6 | 4.8 | 23.1 | 3.8 |
| 2 2 −2 | 2.6835 | 33.36 | 2 | 65.0 | 1.4 | 26.8 | 5.0 |
| 2 0 −3 | 2.6681 | 33.56 | 2 | 52.5 | 0.9 | 48.3 | 16.2 |
| 0 1 7 | 2.5922 | 34.57 | 2 | 235.9 | 16.9 | 30.3 | 6.0 |
| 0 3 −2 | 2.5841 | 34.69 | 2 | 252.5 | 19.2 | 42.7 | 11.9 |
| −1 2 5 | 2.5597 | 35.03 | 2 | 56.7 | 0.9 | 29.0 | 5.4 |
| 0 0 7 | 2.5375 | 35.34 | 2 | 90.3 | 2.4 | 43.4 | 11.9 |
| 0 3 5 | 2.5252 | 35.52 | 2 | 145.0 | 6.0 | 13.5 | 1.1 |
| 0 2 −5 | 2.4927 | 36.00 | 2 | 233.5 | 15.2 | 23.6 | 3.4 |
| 2 1 4 | 2.4636 | 36.44 | 2 | 77.6 | 1.6 | 31.6 | 6.0 |
| −2 1 4 | 2.3067 | 39.02 | 2 | 151.9 | 5.4 | 25.3 | 3.4 |
| 1 4 0 | 2.2939 | 39.24 | 2 | 75.2 | 1.3 | 34.0 | 6.0 |
| 1 4 3 | 2.2917 | 39.28 | 2 | 75.6 | 1.3 | 45.6 | 10.8 |
| 0 1 8 | 2.2731 | 39.62 | 2 | 102.8 | 2.4 | 30.0 | 4.6 |
| 2 3 4 | 2.2675 | 39.72 | 2 | 132.7 | 3.9 | 41.8 | 8.9 |
| 1 4 −1 | 2.2217 | 40.57 | 2 | 173.7 | 6.4 | 35.2 | 6.1 |
| 1 −3 1 | 2.2067 | 40.86 | 2 | 174.3 | 6.4 | 28.2 | 3.9 |
| 0 4 3 | 2.1926 | 41.14 | 2 | 138.3 | 4.0 | 37.6 | 6.8 |
| 0 4 4 | 2.1375 | 42.25 | 2 | 125.3 | 3.1 | 36.1 | 5.9 |
| 1 4 −2 | 2.1248 | 42.51 | 2 | 119.8 | 2.8 | 34.4 | 5.3 |
| 2 4 2 | 2.1025 | 42.98 | 2 | 161.3 | 4.9 | 36.6 | 5.9 |
| −2 2 3 | 2.0798 | 43.48 | 2 | 153.4 | 4.3 | 33.1 | 4.8 |
| 0 4 5 | 2.0582 | 43.96 | 2 | 119.6 | 2.6 | 40.6 | 7.0 |
| 1 2 −7 | 2.0479 | 44.19 | 2 | 98.3 | 1.7 | 45.8 | 8.8 |
| 2 4 −1 | 2.0454 | 44.25 | 2 | 113.5 | 2.3 | 39.0 | 6.4 |
| 2 −1 4 | 2.0338 | 44.51 | 2 | 116.8 | 2.4 | 42.1 | 7.4 |
| 0 2 −7 | 2.0067 | 45.15 | 2 | 125.9 | 2.7 | 43.9 | 7.8 |
| 2 3 6 | 2.0053 | 45.18 | 2 | 111.8 | 2.1 | 40.0 | 6.5 |
| 2 0 −7 | 1.9934 | 45.47 | 2 | 176.4 | 5.1 | 44.4 | 7.9 |
| 2 4 −2 | 1.9766 | 45.87 | 2 | 218.6 | 7.7 | 39.5 | 6.2 |
| 0 0 9 | 1.9736 | 45.95 | 2 | 218.3 | 7.7 | 55.5 | 12.1 |
| 0 2 9 | 1.9645 | 46.17 | 2 | 80.8 | 1.0 | 40.2 | 6.3 |
| 1 3 8 | 1.9586 | 46.32 | 2 | 113.5 | 2.0 | 38.6 | 5.8 |
| 2 −2 2 | 1.9494 | 46.55 | 2 | 194.2 | 5.9 | 55.4 | 11.8 |
| 2 3 −5 | 1.9446 | 46.67 | 2 | 176.4 | 4.8 | 48.4 | 9.0 |
| 2 2 7 | 1.9405 | 46.78 | 2 | 207.8 | 6.7 | 59.4 | 13.5 |
| −1 1 9 | 1.9190 | 47.33 | 2 | 97.4 | 1.4 | 40.3 | 6.1 |
| −1 3 7 | 1.9106 | 47.55 | 2 | 148.1 | 3.3 | 40.6 | 6.1 |
| 2 −1 5 | 1.9000 | 47.84 | 2 | 201.0 | 6.0 | 37.9 | 5.3 |
| 3 3 −1 | 1.8838 | 48.27 | 2 | 110.5 | 1.8 | 50.9 | 9.4 |
| 1 5 2 | 1.8739 | 48.54 | 2 | 114.3 | 1.9 | 44.4 | 7.1 |
| 3 0 1 | 1.8661 | 48.76 | 2 | 90.0 | 1.1 | 42.8 | 6.5 |
| 3 0 −3 | 1.8596 | 48.94 | 2 | 116.8 | 1.9 | 53.7 | 10.2 |
| 3 3 3 | 1.8364 | 49.60 | 2 | 179.5 | 4.4 | 51.3 | 9.1 |
| −1 2 9 | 1.8268 | 49.88 | 2 | 119.1 | 1.9 | 37.0 | 4.7 |
| 3 2 −4 | 1.8257 | 49.91 | 2 | 209.3 | 5.9 | 61.2 | 12.8 |
| −1 3 8 | 1.7931 | 50.88 | 2 | 150.4 | 2.9 | 37.5 | 4.7 |
| 1 3 −7 | 1.7920 | 50.92 | 2 | 192.6 | 4.7 | 57.9 | 11.1 |
| −1 4 5 | 1.7915 | 50.93 | 2 | 123.6 | 2.0 | 42.3 | 5.9 |
| 3 3 −3 | 1.7890 | 51.01 | 2 | 168.9 | 3.6 | 40.5 | 5.4 |
| 3 1 4 | 1.7860 | 51.10 | 2 | 227.1 | 6.5 | 74.1 | 18.1 |
| 1 5 5 | 1.7826 | 51.20 | 2 | 129.4 | 2.1 | 40.6 | 5.4 |
| 3 1 −5 | 1.7819 | 51.23 | 2 | 182.9 | 4.2 | 41.5 | 5.7 |
| 2 −2 4 | 1.7669 | 51.69 | 2 | 108.6 | 1.5 | 46.5 | 7.0 |
| 3 2 5 | 1.7404 | 52.54 | 2 | 168.8 | 3.4 | 39.8 | 5.0 |
| 3 4 2 | 1.7400 | 52.55 | 2 | 187.7 | 4.2 | 47.5 | 7.1 |
| 3 −1 0 | 1.7348 | 52.72 | 2 | 211.2 | 5.3 | 42.6 | 5.7 |
| 0 4 −5 | 1.6918 | 54.17 | 2 | 125.4 | 1.7 | 49.2 | 7.3 |
| 2 3 −7 | 1.6910 | 54.20 | 2 | 135.5 | 2.0 | 45.5 | 6.2 |
| −1 2 10 | 1.6848 | 54.41 | 2 | 166.0 | 3.0 | 45.4 | 6.1 |
| 1 1 −10 | 1.6749 | 54.76 | 2 | 158.3 | 2.7 | 47.2 | 6.6 |
| 2 1 −9 | 1.6737 | 54.80 | 2 | 184.2 | 3.7 | 44.9 | 5.9 |
| 1 3 10 | 1.6628 | 55.19 | 2 | 173.0 | 3.2 | 51.0 | 7.6 |
| −2 3 6 | 1.6553 | 55.47 | 2 | 81.4 | 0.7 | 40.6 | 4.8 |
| 1 −4 3 | 1.6505 | 55.64 | 2 | 136.1 | 1.9 | 42.8 | 5.3 |
| 2 5 6 | 1.6356 | 56.19 | 2 | 100.3 | 1.0 | 44.1 | 5.5 |
| 2 1 9 | 1.6306 | 56.38 | 2 | 183.1 | 3.4 | 55.9 | 8.8 |
| 2 5 −3 | 1.6208 | 56.75 | 2 | 137.5 | 1.9 | 57.3 | 9.1 |
| 2 −3 3 | 1.5994 | 57.58 | 2 | 103.5 | 1.0 | 43.3 | 5.1 |
| 2 5 7 | 1.5718 | 58.69 | 2 | 131.8 | 1.6 | 48.2 | 6.1 |
| 2 6 2 | 1.5296 | 60.48 | 2 | 127.4 | 1.4 | 49.8 | 6.3 |
| 4 2 0 | 1.5089 | 61.39 | 2 | 276.5 | 6.4 | 49.2 | 6.0 |
| 0 6 1 | 1.4641 | 63.49 | 2 | 159.1 | 2.0 | 51.5 | 6.2 |
| 1 6 −2 | 1.4548 | 63.94 | 2 | 149.5 | 1.7 | 47.3 | 5.2 |
| 1 −5 2 | 1.4474 | 64.31 | 2 | 156.9 | 1.9 | 47.2 | 5.1 |

### Limits

As a test, six supercells were drawn from the harmonic phonons' own distribution of displacements, with zero-point motion. This is the rms force that the harmonic constants miss in them, as a share of the whole, at the first of 100, 300 and 600 K where it passes 40%. A large share need not shift an element's mean frequency much.

| T (K) | All atoms of S7 | H | Ca | Rb | Sn |
| --- | --- | --- | --- | --- | --- |
| 100 | 87% | 95% | 40% | 45% | 39% |

Texture, absorption, anomalous scattering and diffuse scattering are left out. In S7 87% of the rms force at 100 K isn't harmonic, so its values at that temperature and above are rough. No separate long-range electric term is added to the phonons, so the splitting of longitudinal from transverse optical modes is missing at Γ and rough near it. Ordinary hydrogen gives neutrons a large incoherent background, and the deuteride's strengths would differ.

## Local structure and the atoms' vibrations of polymorph S7

The phonons here are calculated in the learned interatomic potential that was used for the structure search.

Total scattering and X-ray absorption fine structure see distances between atoms, blurred by vibration. Neighbours tend to move together, so the blur is less than their separate motions would give. For two atoms joined by the unit vector d, the mean square relative displacement is σ² = d·U₁·d + d·U₂·d − 2⟨(d·u₁)(d·u₂)⟩, where U is an atom's own mean square displacement and the last term is summed over all the phonons with their phases.

### Polymorph S7

The phonons are the learned potential's, from a supercell of 360 atoms and a mesh of 12×8×4 wave vectors. Distances are those of its static structure, with no thermal expansion.

#### Near contacts

Each row is a set of contacts that symmetry makes equal, in the first shell of its two elements. Two elements are listed if their shortest distance is within 1.25 times the larger of their nearest-neighbour distances. A shell ends at the widest gap in their distances that begins within 1.35 times the shortest. σ² is in Å². The last column is the share of the two atoms' separate motion at 300 K that their moving together removes.

| Pair | Length (Å) | In the primitive cell | σ² at 20 K | σ² at 100 K | σ² at 200 K | σ² at 300 K | σ² at 450 K | σ² at 600 K | Correlation |
| --- | --- | --- | --- | --- | --- | --- | --- | --- | --- |
| H–H | 0.749 | 1 | 0.0078 | 0.0078 | 0.0078 | 0.0078 | 0.0078 | 0.0078 | 97% |
| H–H | 0.749 | 1 | 0.0078 | 0.0078 | 0.0078 | 0.0078 | 0.0078 | 0.0078 | 96% |
| Ca–H | 2.155 | 1 | 0.0154 | 0.0157 | 0.0163 | 0.0171 | 0.0188 | 0.0211 | 60% |
| Ca–H | 2.193 | 1 | 0.0179 | 0.0183 | 0.0193 | 0.0207 | 0.0238 | 0.0276 | 65% |
| Ca–H | 2.196 | 1 | 0.0166 | 0.0169 | 0.0175 | 0.0185 | 0.0207 | 0.0236 | 60% |
| Ca–H | 2.198 | 1 | 0.0149 | 0.0151 | 0.0157 | 0.0165 | 0.0180 | 0.0202 | 62% |
| Ca–H | 2.198 | 1 | 0.0148 | 0.0150 | 0.0156 | 0.0165 | 0.0181 | 0.0203 | 61% |
| Ca–H | 2.202 | 1 | 0.0169 | 0.0171 | 0.0176 | 0.0183 | 0.0202 | 0.0228 | 68% |
| Ca–H | 2.208 | 1 | 0.0154 | 0.0156 | 0.0162 | 0.0171 | 0.0190 | 0.0214 | 59% |
| Ca–H | 2.218 | 1 | 0.0177 | 0.0178 | 0.0183 | 0.0192 | 0.0214 | 0.0244 | 68% |
| Ca–H | 2.223 | 1 | 0.0178 | 0.0179 | 0.0181 | 0.0186 | 0.0202 | 0.0226 | 64% |
| Ca–H | 2.228 | 1 | 0.0177 | 0.0178 | 0.0181 | 0.0188 | 0.0207 | 0.0233 | 59% |
| Ca–H | 2.232 | 1 | 0.0185 | 0.0186 | 0.0189 | 0.0196 | 0.0217 | 0.0246 | 61% |
| Ca–H | 2.237 | 1 | 0.0171 | 0.0173 | 0.0177 | 0.0186 | 0.0207 | 0.0235 | 57% |
| Ca–H | 2.246 | 1 | 0.0189 | 0.0190 | 0.0193 | 0.0200 | 0.0221 | 0.0251 | 63% |
| Ca–H | 2.254 | 1 | 0.0174 | 0.0176 | 0.0183 | 0.0195 | 0.0219 | 0.0251 | 58% |
| Ca–H | 2.259 | 1 | 0.0187 | 0.0190 | 0.0197 | 0.0209 | 0.0236 | 0.0272 | 55% |
| Ca–H | 2.276 | 1 | 0.0197 | 0.0200 | 0.0207 | 0.0220 | 0.0251 | 0.0291 | 54% |
| Ca–H | 2.281 | 1 | 0.0189 | 0.0192 | 0.0198 | 0.0208 | 0.0234 | 0.0269 | 56% |
| Ca–H | 2.302 | 1 | 0.0203 | 0.0204 | 0.0209 | 0.0221 | 0.0249 | 0.0288 | 54% |
| Ca–H | 2.303 | 1 | 0.0215 | 0.0217 | 0.0224 | 0.0237 | 0.0272 | 0.0317 | 56% |
| Ca–H | 2.307 | 1 | 0.0205 | 0.0207 | 0.0213 | 0.0225 | 0.0255 | 0.0295 | 56% |
| Ca–H | 2.313 | 1 | 0.0209 | 0.0211 | 0.0218 | 0.0231 | 0.0265 | 0.0308 | 58% |
| Ca–H | 2.329 | 1 | 0.0217 | 0.0220 | 0.0229 | 0.0246 | 0.0285 | 0.0334 | 51% |
| Ca–H | 2.339 | 1 | 0.0198 | 0.0203 | 0.0215 | 0.0234 | 0.0273 | 0.0321 | 50% |
| Ca–H | 2.339 | 1 | 0.0226 | 0.0231 | 0.0243 | 0.0264 | 0.0311 | 0.0370 | 49% |
| Ca–H | 2.344 | 1 | 0.0235 | 0.0239 | 0.0252 | 0.0276 | 0.0329 | 0.0392 | 51% |
| Ca–H | 2.351 | 1 | 0.0225 | 0.0228 | 0.0239 | 0.0258 | 0.0302 | 0.0357 | 56% |
| Ca–H | 2.363 | 1 | 0.0233 | 0.0240 | 0.0257 | 0.0285 | 0.0343 | 0.0412 | 46% |
| Ca–H | 2.387 | 1 | 0.0262 | 0.0274 | 0.0307 | 0.0356 | 0.0448 | 0.0551 | 47% |
| Ca–H | 2.398 | 1 | 0.0261 | 0.0266 | 0.0284 | 0.0317 | 0.0387 | 0.0469 | 51% |
| Ca–H | 2.408 | 1 | 0.0234 | 0.0239 | 0.0253 | 0.0277 | 0.0329 | 0.0393 | 46% |
| Ca–H | 2.434 | 1 | 0.0269 | 0.0275 | 0.0295 | 0.0330 | 0.0404 | 0.0492 | 50% |
| Ca–H | 2.497 | 1 | 0.0310 | 0.0359 | 0.0454 | 0.0568 | 0.0761 | 0.0968 | 15% |
| Ca–H | 2.502 | 1 | 0.0295 | 0.0310 | 0.0352 | 0.0413 | 0.0528 | 0.0657 | 37% |
| Ca–H | 2.518 | 1 | 0.0269 | 0.0281 | 0.0312 | 0.0359 | 0.0449 | 0.0552 | 39% |
| Rb–H | 2.691 | 1 | 0.0256 | 0.0265 | 0.0283 | 0.0315 | 0.0382 | 0.0462 | 59% |
| Rb–H | 2.725 | 1 | 0.0223 | 0.0249 | 0.0298 | 0.0360 | 0.0465 | 0.0580 | 60% |
| Rb–H | 2.798 | 1 | 0.0261 | 0.0278 | 0.0310 | 0.0355 | 0.0442 | 0.0543 | 48% |
| Rb–H | 2.807 | 1 | 0.0294 | 0.0315 | 0.0372 | 0.0448 | 0.0584 | 0.0733 | 66% |
| Rb–H | 2.809 | 1 | 0.0260 | 0.0281 | 0.0319 | 0.0370 | 0.0465 | 0.0574 | 51% |
| Rb–H | 2.835 | 1 | 0.0264 | 0.0284 | 0.0325 | 0.0380 | 0.0481 | 0.0595 | 34% |
| Rb–H | 2.857 | 1 | 0.0212 | 0.0244 | 0.0298 | 0.0358 | 0.0459 | 0.0569 | 39% |
| Rb–H | 2.866 | 1 | 0.0295 | 0.0315 | 0.0358 | 0.0421 | 0.0539 | 0.0671 | 40% |
| Rb–H | 2.871 | 1 | 0.0297 | 0.0322 | 0.0378 | 0.0456 | 0.0595 | 0.0747 | 44% |
| Rb–H | 2.871 | 1 | 0.0254 | 0.0274 | 0.0313 | 0.0365 | 0.0460 | 0.0568 | 40% |
| Rb–H | 2.893 | 1 | 0.0294 | 0.0331 | 0.0396 | 0.0480 | 0.0629 | 0.0792 | 41% |
| Rb–H | 2.897 | 1 | 0.0271 | 0.0298 | 0.0350 | 0.0417 | 0.0536 | 0.0668 | 33% |
| Rb–H | 2.909 | 1 | 0.0322 | 0.0367 | 0.0466 | 0.0591 | 0.0801 | 0.1023 | 39% |
| Rb–H | 2.922 | 1 | 0.0288 | 0.0330 | 0.0408 | 0.0504 | 0.0667 | 0.0843 | 47% |
| Rb–H | 2.926 | 1 | 0.0314 | 0.0348 | 0.0424 | 0.0523 | 0.0695 | 0.0880 | 45% |
| Rb–H | 2.931 | 1 | 0.0266 | 0.0322 | 0.0416 | 0.0525 | 0.0708 | 0.0901 | 34% |
| Rb–H | 2.939 | 1 | 0.0306 | 0.0333 | 0.0387 | 0.0463 | 0.0601 | 0.0753 | 34% |
| Rb–H | 2.944 | 1 | 0.0307 | 0.0377 | 0.0488 | 0.0618 | 0.0836 | 0.1068 | 40% |
| Rb–H | 2.948 | 1 | 0.0303 | 0.0360 | 0.0463 | 0.0587 | 0.0795 | 0.1015 | 36% |
| Rb–H | 2.962 | 1 | 0.0278 | 0.0351 | 0.0472 | 0.0610 | 0.0836 | 0.1072 | 34% |
| Rb–H | 2.964 | 1 | 0.0329 | 0.0360 | 0.0422 | 0.0510 | 0.0669 | 0.0844 | 34% |
| Rb–H | 2.967 | 1 | 0.0397 | 0.0433 | 0.0534 | 0.0671 | 0.0908 | 0.1161 | 27% |
| Rb–H | 2.969 | 1 | 0.0342 | 0.0389 | 0.0488 | 0.0614 | 0.0829 | 0.1058 | 38% |
| Rb–H | 2.971 | 1 | 0.0419 | 0.0477 | 0.0611 | 0.0785 | 0.1079 | 0.1389 | 24% |
| Rb–H | 2.974 | 1 | 0.0456 | 0.0511 | 0.0669 | 0.0871 | 0.1208 | 0.1562 | 44% |
| Rb–H | 2.975 | 1 | 0.0224 | 0.0274 | 0.0358 | 0.0448 | 0.0594 | 0.0749 | 29% |
| Rb–H | 2.976 | 1 | 0.0338 | 0.0370 | 0.0443 | 0.0544 | 0.0722 | 0.0914 | 35% |
| Rb–H | 2.977 | 1 | 0.0340 | 0.0375 | 0.0445 | 0.0543 | 0.0717 | 0.0908 | 31% |
| Rb–H | 2.980 | 1 | 0.0324 | 0.0363 | 0.0435 | 0.0531 | 0.0702 | 0.0887 | 29% |
| Rb–H | 2.984 | 1 | 0.0283 | 0.0370 | 0.0509 | 0.0665 | 0.0917 | 0.1179 | 36% |
| Rb–H | 2.991 | 1 | 0.0264 | 0.0339 | 0.0458 | 0.0592 | 0.0808 | 0.1034 | 20% |
| Rb–H | 2.992 | 1 | 0.0341 | 0.0388 | 0.0475 | 0.0588 | 0.0786 | 0.0999 | 32% |
| Rb–H | 2.993 | 1 | 0.0325 | 0.0371 | 0.0454 | 0.0560 | 0.0746 | 0.0946 | 32% |
| Rb–H | 2.994 | 1 | 0.0431 | 0.0510 | 0.0689 | 0.0909 | 0.1269 | 0.1645 | 40% |
| Rb–H | 3.015 | 1 | 0.0399 | 0.0440 | 0.0534 | 0.0666 | 0.0898 | 0.1148 | 29% |
| Rb–H | 3.019 | 1 | 0.0251 | 0.0287 | 0.0351 | 0.0426 | 0.0554 | 0.0693 | 30% |
| Rb–H | 3.025 | 1 | 0.0377 | 0.0463 | 0.0626 | 0.0819 | 0.1136 | 0.1467 | 37% |
| Rb–H | 3.037 | 1 | 0.0369 | 0.0445 | 0.0580 | 0.0746 | 0.1023 | 0.1316 | 30% |
| Rb–H | 3.039 | 1 | 0.0402 | 0.0447 | 0.0547 | 0.0685 | 0.0927 | 0.1186 | 26% |
| Rb–H | 3.040 | 1 | 0.0378 | 0.0456 | 0.0608 | 0.0792 | 0.1094 | 0.1412 | 35% |
| Rb–H | 3.045 | 1 | 0.0382 | 0.0437 | 0.0551 | 0.0698 | 0.0950 | 0.1218 | 28% |
| Rb–H | 3.046 | 1 | 0.0333 | 0.0409 | 0.0540 | 0.0697 | 0.0958 | 0.1232 | 31% |
| Rb–H | 3.068 | 1 | 0.0479 | 0.0573 | 0.0775 | 0.1025 | 0.1438 | 0.1869 | 20% |
| Rb–H | 3.079 | 1 | 0.0307 | 0.0355 | 0.0441 | 0.0548 | 0.0730 | 0.0926 | 25% |
| Rb–H | 3.086 | 1 | 0.0355 | 0.0417 | 0.0535 | 0.0681 | 0.0927 | 0.1188 | 29% |
| Rb–H | 3.091 | 1 | 0.0438 | 0.0551 | 0.0771 | 0.1029 | 0.1447 | 0.1881 | 31% |
| Rb–H | 3.095 | 1 | 0.0367 | 0.0423 | 0.0530 | 0.0669 | 0.0906 | 0.1159 | 25% |
| Rb–H | 3.109 | 1 | 0.0255 | 0.0335 | 0.0460 | 0.0596 | 0.0813 | 0.1040 | 14% |
| Rb–H | 3.110 | 1 | 0.0452 | 0.0558 | 0.0778 | 0.1040 | 0.1463 | 0.1903 | 32% |
| Rb–H | 3.119 | 1 | 0.0542 | 0.0670 | 0.0948 | 0.1281 | 0.1817 | 0.2373 | 24% |
| Rb–H | 3.141 | 1 | 0.0603 | 0.0689 | 0.0940 | 0.1260 | 0.1783 | 0.2327 | 27% |
| Rb–H | 3.154 | 1 | 0.0572 | 0.0651 | 0.0876 | 0.1167 | 0.1646 | 0.2144 | 22% |
| Rb–H | 3.154 | 1 | 0.0275 | 0.0326 | 0.0415 | 0.0518 | 0.0690 | 0.0875 | 26% |
| Rb–H | 3.166 | 1 | 0.0398 | 0.0466 | 0.0600 | 0.0769 | 0.1054 | 0.1356 | 14% |
| Rb–H | 3.168 | 1 | 0.0421 | 0.0539 | 0.0738 | 0.0974 | 0.1361 | 0.1765 | 15% |
| Rb–H | 3.190 | 1 | 0.0550 | 0.0739 | 0.1107 | 0.1524 | 0.2184 | 0.2863 | 16% |
| Rb–H | 3.193 | 1 | 0.0483 | 0.0644 | 0.0940 | 0.1279 | 0.1821 | 0.2379 | 19% |
| Rb–H | 3.197 | 1 | 0.0418 | 0.0519 | 0.0698 | 0.0914 | 0.1271 | 0.1646 | 9% |
| Rb–H | 3.239 | 1 | 0.0654 | 0.0782 | 0.1150 | 0.1587 | 0.2282 | 0.2995 | 34% |
| Rb–H | 3.250 | 1 | 0.0491 | 0.0631 | 0.0908 | 0.1230 | 0.1747 | 0.2281 | 12% |
| Rb–H | 3.259 | 1 | 0.0460 | 0.0626 | 0.0930 | 0.1273 | 0.1815 | 0.2373 | 13% |
| Rb–H | 3.264 | 1 | 0.0597 | 0.0845 | 0.1306 | 0.1821 | 0.2632 | 0.3461 | 11% |
| Rb–H | 3.272 | 1 | 0.0807 | 0.1108 | 0.1761 | 0.2493 | 0.3636 | 0.4799 | 14% |
| Rb–H | 3.296 | 1 | 0.0343 | 0.0549 | 0.0842 | 0.1152 | 0.1638 | 0.2138 | 8% |
| Rb–H | 3.307 | 1 | 0.0486 | 0.0696 | 0.1060 | 0.1465 | 0.2101 | 0.2754 | 5% |
| Rb–H | 3.308 | 1 | 0.0928 | 0.1383 | 0.2309 | 0.3315 | 0.4869 | 0.6443 | 10% |
| Rb–H | 3.309 | 1 | 0.0317 | 0.0446 | 0.0643 | 0.0856 | 0.1196 | 0.1549 | 5% |
| Rb–H | 3.349 | 1 | 0.0286 | 0.0465 | 0.0717 | 0.0979 | 0.1385 | 0.1803 | −6% |
| Rb–H | 3.373 | 1 | 0.0866 | 0.1299 | 0.2154 | 0.3091 | 0.4538 | 0.6004 | 3% |
| Rb–H | 3.439 | 1 | 0.0502 | 0.0824 | 0.1317 | 0.1850 | 0.2679 | 0.3524 | −6% |
| Rb–H | 3.511 | 1 | 0.0259 | 0.0619 | 0.1104 | 0.1595 | 0.2335 | 0.3078 | −15% |
| Rb–H | 3.540 | 1 | 0.0365 | 0.0473 | 0.0659 | 0.0871 | 0.1214 | 0.1572 | 4% |
| Rb–H | 3.576 | 1 | 0.0979 | 0.1548 | 0.2640 | 0.3818 | 0.5629 | 0.7459 | 1% |
| Sn–H | 1.783 | 1 | 0.0104 | 0.0104 | 0.0105 | 0.0105 | 0.0106 | 0.0110 | 88% |
| Sn–H | 1.786 | 1 | 0.0105 | 0.0105 | 0.0105 | 0.0106 | 0.0107 | 0.0111 | 87% |
| Sn–H | 1.790 | 1 | 0.0106 | 0.0106 | 0.0106 | 0.0107 | 0.0108 | 0.0112 | 84% |
| Sn–H | 1.791 | 1 | 0.0105 | 0.0105 | 0.0106 | 0.0106 | 0.0108 | 0.0111 | 89% |
| Sn–H | 1.801 | 1 | 0.0109 | 0.0109 | 0.0109 | 0.0109 | 0.0111 | 0.0115 | 88% |
| Sn–H | 1.802 | 1 | 0.0109 | 0.0109 | 0.0109 | 0.0110 | 0.0111 | 0.0116 | 87% |
| Sn–H | 1.832 | 1 | 0.0116 | 0.0116 | 0.0117 | 0.0117 | 0.0120 | 0.0126 | 82% |
| Sn–H | 1.834 | 1 | 0.0115 | 0.0116 | 0.0117 | 0.0118 | 0.0122 | 0.0129 | 84% |

Where a shell is narrow, a measurement sees its thermal σ² and the static variance of its lengths added together. By kind, and split at any gap of over 0.2 Å, these are:

| Pair | Contacts in the primitive cell | Mean length (Å) | Static variance (Å²) | Thermal σ² at 20 K (Å²) | At 300 K | Range of lengths (Å) | Range of σ² at 300 K |
| --- | --- | --- | --- | --- | --- | --- | --- |
| H–H | 2 | 0.749 | 0.0000 | 0.0078 | 0.0078 | 0.749 to 0.749 | 0.0078 to 0.0078 |
| Ca–H | 34 | 2.301 | 0.0089 | 0.0206 | 0.0245 | 2.155 to 2.518 | 0.0165 to 0.0568 |
| Rb–H | 73 | 3.066 | 0.0342 | 0.0391 | 0.0907 | 2.691 to 3.576 | 0.0315 to 0.3818 |
| Sn–H | 8 | 1.802 | 0.0004 | 0.0109 | 0.0110 | 1.783 to 1.834 | 0.0105 to 0.0118 |

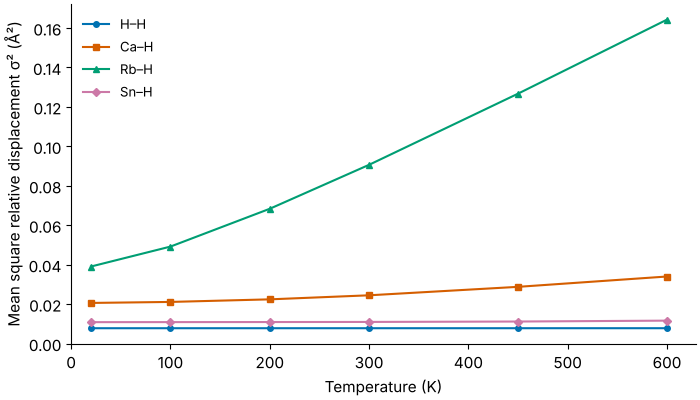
The mean σ² of each kind of near contact in S7. A stiff bond has a small value that rises slowly.

#### Pair distribution

Every pair within 13.5 Å adds a Gaussian of variance σ² at its distance. With ρᵢⱼ(r) the pairs of two elements per Å and per atom, each counted from both of its atoms, ρ the atoms per Å³ and w an element's weight, G(r) = Σ wᵢ·wⱼ·ρᵢⱼ(r)/(⟨w⟩²·r) − 4πr·ρ. Here ρ = 1/19.827. For X-rays w is taken as the atomic number. At 300 K, in 1/Å²:

| r (Å) | X-rays |
| --- | --- |
| 1.20 | −0.76 |
| 1.30 | −0.82 |
| 1.40 | −0.89 |
| 1.50 | −0.95 |
| 1.60 | −0.98 |
| 1.70 | −0.96 |
| 1.80 | −0.97 |
| 1.90 | −1.09 |
| 2.00 | −1.20 |
| 2.10 | −1.24 |
| 2.20 | −1.25 |
| 2.30 | −1.31 |
| 2.40 | −1.39 |
| 2.50 | −1.47 |
| 2.60 | −1.51 |
| 2.70 | −1.49 |
| 2.80 | −0.89 |
| 2.90 | 0.22 |
| 3.00 | −0.68 |
| 3.10 | −1.59 |
| 3.20 | −1.65 |
| 3.30 | −1.38 |
| 3.40 | −0.80 |
| 3.50 | 0.20 |
| 3.60 | 1.63 |
| 3.70 | 3.08 |
| 3.80 | 4.03 |
| 3.90 | 4.14 |
| 4.00 | 3.54 |
| 4.10 | 2.72 |
| 4.20 | 2.02 |
| 4.30 | 1.41 |
| 4.40 | 0.78 |
| 4.50 | 0.08 |
| 4.60 | −0.61 |
| 4.70 | −1.18 |
| 4.80 | −1.54 |
| 4.90 | −1.71 |
| 5.00 | −1.76 |
| 5.10 | −1.76 |
| 5.20 | −1.73 |
| 5.30 | −1.66 |
| 5.40 | −1.51 |
| 5.50 | −1.25 |
| 5.60 | −0.88 |
| 5.70 | −0.45 |
| 5.80 | −0.03 |
| 5.90 | 0.25 |
| 6.00 | 0.34 |
| 6.10 | 0.36 |
| 6.20 | 0.40 |
| 6.30 | 0.43 |
| 6.40 | 0.45 |
| 6.50 | 0.50 |
| 6.60 | 0.61 |
| 6.70 | 0.79 |
| 6.80 | 1.00 |
| 6.90 | 1.25 |
| 7.00 | 1.47 |
| 7.10 | 1.51 |
| 7.20 | 1.26 |
| 7.30 | 0.78 |
| 7.40 | 0.24 |
| 7.50 | −0.17 |
| 7.60 | −0.37 |
| 7.70 | −0.44 |
| 7.80 | −0.48 |
| 7.90 | −0.55 |
| 8.00 | −0.65 |

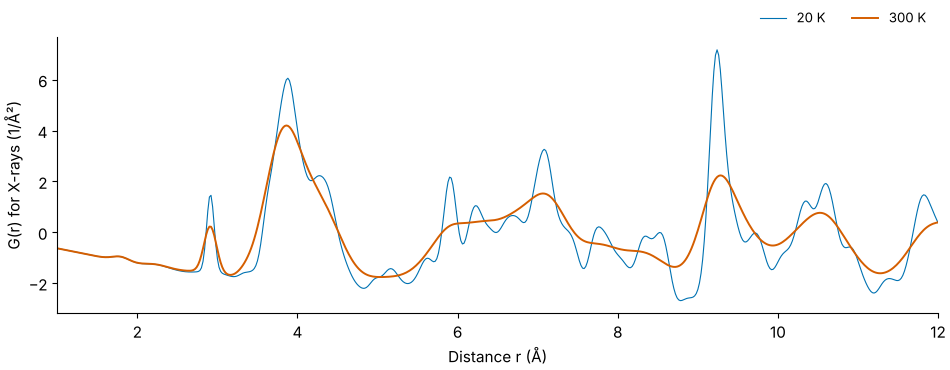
The reduced pair distribution function of S7 at 20 and 300 K, weighted for X-rays. The peaks' widths come from harmonic vibration alone, with no instrument's blur.

#### Kinetic energies and isotopes

An atom's kinetic energy K is half of its share of every mode's energy, and its mean force constant is its mass times its mean square angular frequency. K exceeds the classical 3kT/2 by an amount that, when hot, goes as the force constant over the mass, so among one element's sites the stiffest draws the heavy isotopes most. Modes too soft to count elsewhere are given their classical energy here. For a nominal isotope one unit heavier than the element's mean mass m, whether or not it has one, ln β = (K/kT − 3/2)/(m + 1), to first order in the mass. For the first site below at 300 K that is (105.281/25.852 − 1.5)/(1.01 + 1) = 1281.10×10⁻³. Between two phases at equilibrium the difference of their 1000 ln β is the vibrational part of the fractionation, per thousand. In the heaviest elements the nucleus's size matters more.

| Element | Atoms | Nearest neighbour (Å) | K at 20 K (meV) | K at 300 K | K at 600 K | Force constant (N/m) | 1000 ln β at 300 K | At 600 K |
| --- | --- | --- | --- | --- | --- | --- | --- | --- |
| H | 1 | 0.749 | 88.934 | 105.281 | 134.583 | 188 | 1281.10 | 549.28 |
| H | 1 | 1.790 | 83.606 | 89.523 | 111.164 | 63 | 977.54 | 323.71 |
| H | 1 | 2.223 | 61.638 | 68.586 | 94.846 | 29 | 574.22 | 166.53 |
| H | 1 | 1.783 | 81.621 | 88.786 | 110.994 | 64 | 963.35 | 322.08 |
| H | 1 | 1.791 | 81.659 | 88.638 | 110.786 | 63 | 960.50 | 320.07 |
| H | 1 | 0.749 | 88.414 | 104.446 | 134.164 | 188 | 1265.02 | 545.25 |
| H | 1 | 1.802 | 81.705 | 88.099 | 110.010 | 61 | 950.11 | 312.60 |
| H | 1 | 1.832 | 82.175 | 87.358 | 108.839 | 57 | 935.83 | 301.31 |
| H | 1 | 2.691 | 56.318 | 63.451 | 91.248 | 23 | 475.30 | 131.88 |
| H | 1 | 2.198 | 79.836 | 84.649 | 105.900 | 50 | 883.65 | 273.01 |
| H | 1 | 2.281 | 76.306 | 79.898 | 101.741 | 41 | 792.12 | 232.95 |
| H | 1 | 1.786 | 82.382 | 89.234 | 111.152 | 64 | 971.98 | 323.60 |
| H | 1 | 2.276 | 72.297 | 76.985 | 100.085 | 39 | 736.01 | 217.00 |
| H | 1 | 0.749 | 89.412 | 105.073 | 134.432 | 188 | 1277.10 | 547.82 |
| H | 1 | 2.198 | 78.867 | 84.160 | 105.829 | 50 | 874.23 | 272.32 |
| H | 1 | 2.228 | 78.088 | 81.938 | 103.394 | 45 | 831.43 | 248.87 |
| H | 1 | 2.307 | 63.785 | 69.843 | 95.389 | 30 | 598.43 | 171.76 |
| H | 1 | 2.246 | 64.020 | 69.941 | 95.479 | 30 | 600.31 | 172.63 |
| H | 1 | 0.749 | 92.241 | 105.912 | 134.807 | 188 | 1293.26 | 551.44 |
| H | 1 | 2.155 | 91.044 | 94.393 | 112.588 | 63 | 1071.37 | 337.42 |
| H | 1 | 2.398 | 69.437 | 74.112 | 97.967 | 35 | 680.66 | 196.60 |
| H | 1 | 1.834 | 78.547 | 85.236 | 107.770 | 56 | 894.95 | 291.01 |
| H | 1 | 2.302 | 67.052 | 72.639 | 97.221 | 33 | 652.30 | 189.41 |
| H | 1 | 2.202 | 75.446 | 80.105 | 102.367 | 43 | 796.11 | 238.97 |
| H | 1 | 2.313 | 72.508 | 76.787 | 99.748 | 38 | 732.20 | 213.76 |
| H | 1 | 2.218 | 84.353 | 87.809 | 107.586 | 53 | 944.53 | 289.25 |
| H | 1 | 1.801 | 77.982 | 85.603 | 108.580 | 58 | 902.03 | 298.82 |
| Ca | 1 | 2.198 | 16.130 | 41.973 | 79.292 | 115 | 3.01 | 0.82 |
| Ca | 1 | 2.232 | 17.810 | 42.362 | 79.471 | 125 | 3.37 | 0.90 |
| Ca | 1 | 2.196 | 17.912 | 42.411 | 79.501 | 128 | 3.42 | 0.92 |
| Ca | 1 | 2.155 | 15.871 | 41.690 | 79.103 | 101 | 2.74 | 0.73 |
| Ca | 1 | 2.193 | 16.527 | 41.926 | 79.243 | 111 | 2.96 | 0.79 |
| Rb | 1 | 2.725 | 5.977 | 39.160 | 77.751 | 27 | 0.17 | 0.04 |
| Rb | 1 | 2.893 | 5.567 | 39.065 | 77.701 | 20 | 0.13 | 0.03 |
| Rb | 1 | 2.691 | 6.579 | 39.210 | 77.776 | 30 | 0.19 | 0.05 |
| Rb | 1 | 2.835 | 7.257 | 39.290 | 77.815 | 35 | 0.23 | 0.06 |
| Rb | 1 | 2.798 | 7.116 | 39.269 | 77.805 | 34 | 0.22 | 0.06 |
| Rb | 1 | 2.809 | 5.590 | 39.071 | 77.704 | 20 | 0.13 | 0.03 |
| Rb | 1 | 2.931 | 5.407 | 39.036 | 77.686 | 18 | 0.12 | 0.03 |
| Rb | 1 | 2.922 | 5.692 | 39.095 | 77.717 | 22 | 0.14 | 0.04 |
| Rb | 1 | 2.909 | 5.867 | 39.100 | 77.718 | 22 | 0.14 | 0.04 |
| Sn | 1 | 1.790 | 8.048 | 39.931 | 78.240 | 143 | 0.37 | 0.11 |
| Sn | 1 | 1.783 | 7.802 | 39.994 | 78.292 | 156 | 0.39 | 0.12 |
| Sn | 1 | 1.802 | 7.723 | 39.950 | 78.246 | 143 | 0.38 | 0.11 |
| Sn | 1 | 1.791 | 7.657 | 39.988 | 78.283 | 153 | 0.39 | 0.12 |

### Limits

As a test, six supercells were drawn from the harmonic phonons' own distribution of displacements, with zero-point motion. This is the rms force that the harmonic constants miss in them, as a share of the whole, at the first of 100, 300 and 600 K where it passes 40%. A large share need not shift an element's mean frequency much.

| T (K) | All atoms of S7 | H | Ca | Rb | Sn |
| --- | --- | --- | --- | --- | --- |
| 100 | 87% | 95% | 40% | 45% | 39% |

The motion is harmonic, so the peaks are symmetric. These values have no error bar of their own. In S7 87% of the rms force at 100 K isn't harmonic, so its values at that temperature and above are rough. No separate long-range electric term is added to the phonons, so the splitting of longitudinal from transverse optical modes is missing at Γ and rough near it. The Rb–H shell has no clear end, as the next distance after 3.576 Å is 3.688 Å. No G(r) is given for neutrons, since the mean scattering length that divides it is near zero or isn't tabulated. Hydrogen's ln β is rough, since it is first order in a mass that doubles.
